# Simulated properties of CuBPbBr7, polymorph S41

The nominal charges in CuBPbBr7 are Cu +2, B +3, Pb +2 and Br -1. A structure search gave the polymorphs and their orderings their names. “The learned potential” is the interatomic potential of that search. Our DFT code, like VASP, is a plane-wave DFT code. r²SCAN+EpsX is a hybrid whose share of exact exchange is set by the crystal's calculated ε∞. These logs supplement a report on the compound, whose other calculations supply the inputs that aren't derived here.

S41, an ordered state, as relaxed in r²SCAN+rVV10 with no U, in fractional coordinates:
P1; a 4.216, b 6.100, c 23.749, α 84.0, β 87.4, γ 84.8
Cu 0.480 0.545 0.493
Cu 0.982 0.044 0.493
B 0.780 0.435 0.731
B 0.172 0.729 0.254
Pb 0.632 0.631 0.924
Pb 0.104 0.077 0.061
Br 0.071 0.643 0.182
Br 0.024 0.010 0.276
Br 0.422 0.523 0.303
Br 0.571 0.174 0.137
Br 0.401 0.883 0.431
Br 0.051 0.268 0.682
Br 0.651 0.293 0.803
Br 0.642 0.734 0.708
Br 0.609 0.086 0.959
Br 0.094 0.560 0.026
Br 0.557 0.203 0.554
Br 0.902 0.383 0.432
Br 0.065 0.707 0.555
Br 0.131 0.787 0.848
Cu has 4 Br at 2.41–2.45 Å; B has 3 Br at 1.89–1.91 Å; Pb has 6 Br at 2.87–3.35 Å.
By those neighbours, the Cu polyhedra share edges with one another and form chains; no two B share an anion; the Pb polyhedra share corners and edges with one another and form sheets. All the bonds between cations and anions together form isolated groups, chains and sheets.

A calculation below may use another cell or other axes, or relax the structure again.

## Magnetism of CuBPbBr7, polymorph S41

These runs look for the magnetic ground state. They fix a Hubbard U, try several fillings of the open shells, and go on to compare spin orders where there are any to compare.

Starting structure, polymorph S41, as r²SCAN+rVV10 relaxed it
atoms  volume (Å³ an atom)
20     30.226

Our DFT code, linear response in r²SCAN+U, polymorph S41, in a first state, with U in = Cu 4.0 eV, cell repeated 2×2×1
Crystal: 80 atoms, lattice volume = 2418.044 Å³
Cu (atom 2 and its equivalents): n₀ = 9.5450, χ₀ = -0.1324 eV⁻¹, χ = -0.0896 eV⁻¹, U = 3.614 eV
Cu (atom 3 and its equivalents): n₀ = 9.5470, χ₀ = -0.1324 eV⁻¹, χ = -0.0894 eV⁻¹, U = 3.636 eV

Our DFT code, linear response in r²SCAN+U, polymorph S41, in the lowest state of the search below, with U in = Cu 3.62 eV, cell repeated 2×2×1
Crystal: 80 atoms, lattice volume = 2418.044 Å³
Cu (atom 2 and its equivalents): n₀ = 9.5409, χ₀ = -0.1330 eV⁻¹, χ = -0.0901 eV⁻¹, U = 3.578 eV
Cu (atom 3 and its equivalents): n₀ = 9.5429, χ₀ = -0.1329 eV⁻¹, χ = -0.0899 eV⁻¹, U = 3.600 eV

U by element, polymorph S41. The U used comes from the state before the last search, as the mean over that element's sites, and the last column is how far it moves when recalculated in that search's lowest state
element  U used (eV)  from             change (eV)
Cu       3.62         linear response  -0.03

Occupation-matrix control in r²SCAN+U, polymorph S41, Cu with 9 electrons: 5 of 5 starts converged (the shell has 5 high-spin fillings), and the lowest 5 are listed
start                                  above lowest (eV an ion)  gap (eV)  moments (μB)
↑ z2 xz yz x2-y2 xy, ↓ z2 xz yz xy     0.0000                    0.65      Cu +0.47,+0.47 Br |m| 0.00 to 0.19
↑ z2 xz yz x2-y2 xy, ↓ z2 yz x2-y2 xy  0.0000                    0.65      Cu +0.47,+0.47 Br |m| 0.00 to 0.19
↑ z2 xz yz x2-y2 xy, ↓ z2 xz x2-y2 xy  0.2010                    0.00      Cu +0.00,+0.00
↑ z2 xz yz x2-y2 xy, ↓ xz yz x2-y2 xy  0.2033                    0.00      Cu -0.01,-0.05
↑ z2 xz yz x2-y2 xy, ↓ z2 xz yz x2-y2  0.2082                    0.00      Cu +0.07,-0.07

Our DFT code, U-ramping in r²SCAN+U, polymorph S41 (some columns)
ramp step   1: up U = 0.0000 eV  F+E_penalty+E_count = -76530.24169486 eV  (n_scf = 29, accepted)
ramp step   2: up U = 0.2500 eV  F+E_penalty+E_count = -76530.17078025 eV  (n_scf = 8, accepted)
ramp step   3: up U = 0.5000 eV  F+E_penalty+E_count = -76530.10007486 eV  (n_scf = 8, accepted)
ramp step   4: up U = 1.0000 eV  F+E_penalty+E_count = -76529.95926880 eV  (n_scf = 9, accepted)
ramp step   5: up U = 1.5000 eV  F+E_penalty+E_count = -76529.81923876 eV  (n_scf = 9, accepted)
ramp step   6: up U = 2.2500 eV  F+E_penalty+E_count = -76529.61059407 eV  (n_scf = 11, accepted)
ramp step   7: up U = 3.0000 eV  F+E_penalty+E_count = -76529.40359459 eV  (n_scf = 11, accepted)
ramp step   8: up U = 3.6200 eV  F+E_penalty+E_count = -76529.23372317 eV  (n_scf = 11, accepted)

The routes to the ground state at that U, polymorph S41. Each is named for its start, which the run is free to leave. The fillings tried have the nominal charge's count of electrons, or one within an electron of it. Where none of them beat the state that the search began with, an element's lowest filling is that state's
route                          E (eV)        gap (eV)  moments (μB)
lowest of all                  -76529.23372  0.647     Cu +0.47,+0.47 Br |m| 0.00 to 0.19
each element's lowest filling  -76529.23372  0.647     Cu +0.47,+0.47 Br |m| 0.00 to 0.19
Our code's search              -76529.23372  0.647     Cu -0.47,-0.47 Br |m| 0.00 to 0.19
U-ramping                      -76529.23372  0.647     Cu +0.47,+0.47 Br |m| 0.00 to 0.19

The state that goes on, after relaxation of the cell and atoms in r²SCAN+U+D4, polymorph S41
state      atoms  volume (Å³ an atom)  space group  E (eV)        gap (eV)  moments (μB)
filling 1  20     31.667               P1           -76531.23449  0.595     Cu +0.48,+0.47 Br |m| 0.00 to 0.18

The primitive cell to which the supercells and wavevectors below refer, and its spins, polymorph S41
a =   4.2008   0.0387  -0.0041  (Å; length 4.201)
b =   0.5841   6.0758   0.0040  (Å; length 6.104)
c =   1.1051   2.4442  24.8368  (Å; length 24.981)
element  fractional position   moment (μB)
Cu       0.4680 0.5575 0.4926  +0.47
Cu       0.9709 0.0555 0.4926  +0.47

Collinear spin orders in r²SCAN+U, polymorph S41: the lowest 14 of 50, each against parallel spins in its own supercell (rows of the matrix on the primitive cell)
supercell    spins     above parallel (meV a primitive cell)  gap (eV)
101/013/004  uududdud  -32.011                                1.14
101/013/004  uuuddddu  -31.423                                1.11
101/013/004  uuuudddd  -30.574                                1.14
101/010/002  uudd      -30.416                                1.14
100/011/002  uudd      -30.366                                1.16
101/012/003  uududd    -23.183                                0.98
100/011/003  uududd    -23.023                                0.97
101/010/003  uuuddd    -22.883                                0.96
101/012/003  uuuudd    -21.667                                0.93
101/010/003  uuuudd    -21.486                                0.93
101/013/004  uuuududd  -20.661                                0.81
102/011/004  uuuduudd  -18.238                                0.89
101/012/004  uuuduudd  -18.129                                0.88
101/013/004  uuuuuddd  -17.972                                0.75

The order that is called the lowest from here on, polymorph S41
uududdud in 101/013/004

Heisenberg fit, E = −Σ J s·s′ over pairs of unit spins within 13.5 Å, polymorph S41: 49 orders, rms energy 18.615 meV, rms miss of an order that is left out 1.157 meV
pair   distance (Å)  pairs a cell  J (meV)  error (meV)
Cu–Cu  3.50–3.53     2             8.700    0.129
Cu–Cu  3.88–3.88     2             -0.166   0.109
Cu–Cu  4.20–4.20     2             0.018    0.115
Cu–Cu  6.10–6.10     2             -0.015   0.094
Cu–Cu  6.69–6.72     2             0.185    0.179
Cu–Cu  7.04–7.04     2             -11.776  0.094
Cu–Cu  7.28–7.29     2             0.022    0.181
Cu–Cu  7.76–7.76     2             -0.088   0.147
Cu–Cu  8.40–8.40     2             -0.112   0.071
Cu–Cu  9.16–9.19     2             0.045    0.103
Cu–Cu  9.60–9.61     2             0.175    0.119
Cu–Cu  9.85–9.85     2             -0.019   0.171
Cu–Cu  10.54–10.57   2             -0.631   0.113
Cu–Cu  10.61–10.64   2             0.157    0.150
Cu–Cu  10.89–10.89   2             -0.066   0.168
Cu–Cu  11.23–11.25   2             -0.105   0.160
Cu–Cu  11.64–11.65   2             -0.018   0.130
Cu–Cu  12.21–12.21   2             -0.147   0.073
Cu–Cu  12.49–12.49   2             -0.015   0.172
Cu–Cu  12.60–12.60   2             0.096    0.096
Cu–Cu  13.17–13.21   2             -0.039   0.141
Cu–Cu  13.32–13.32   2             -0.062   0.170
Cu–Cu  13.41–13.42   2             0.058    0.134

Our DFT code, HSE06, polymorph S41, the lowest order, run in supercell 101/013/004
Crystal: 80 atoms, lattice volume = 2533.357 Å³
Magnetization: 0.0000 μB (340.0000 up, 340.0000 down)
Absolute magnetization: 8.1906 μB (∫|ρ↑−ρ↓|, with the PAW one-centre terms)
E sigma→0 (E₀):  -305532.281949 eV

Our DFT code, HSE06, polymorph S41, a rival (uuuddddu in 101/013/004), run in supercell 101/013/004
Crystal: 80 atoms, lattice volume = 2533.357 Å³
Magnetization: 0.0000 μB (340.0000 up, 340.0000 down)
Absolute magnetization: 8.1862 μB (∫|ρ↑−ρ↓|, with the PAW one-centre terms)
E sigma→0 (E₀):  -305532.280525 eV

That rival above the lowest order, polymorph S41. It is the closest among the orders that fit one supercell with the lowest, kept their moments before the hybrid and differ from it in the fitted pairs' alignments. The hybrid's difference is rounded to a hundredth of a meV
functional  meV a primitive cell
r²SCAN+U    0.588
HSE06       0.360

Classical Monte Carlo on the fitted couplings, without anisotropy, polymorph S41. The order parameter m is the root of the spins' share in their strongest wavevector, and the other columns are the largest cell's. χ is from the net moment's mean square with nothing subtracted, so in a cell with a net moment it grows with the cell
T (K)  m, 384 spins  m, 864 spins  m, 3744 spins  C (k_B a spin)  χ (μB/T a spin)  net moment / saturation  wavevector
6.19   0.868         0.721         0.533          1.09            0.000205         0.002                    0.231 0.667 0
8.21   0.737         0.693         0.531          1.08            0.000219         0.003                    0.231 0.667 0.5
10.2   0.702         0.720         0.593          1.11            0.000232         0.003                    0.231 0.667 0.75
13.5   0.702         0.674         0.583          1.02            0.000236         0.004                    0.231 0.667 0.5
17.9   0.621         0.608         0.433          1.10            0.000242         0.004                    0.231 0.667 0.5
22.1   0.560         0.554         0.394          1.13            0.000254         0.005                    0.231 0.667 0.5
29.4   0.381         0.358         0.202          1.28            0.000241         0.006                    0.231 0.667 0
39     0.284         0.216         0.120          1.32            0.000274         0.007                    0.231 0.667 0.75
50     0.249         0.178         0.095          0.94            0.000289         0.008                    0.154 0.611 0

Peaks in that Monte Carlo, polymorph S41
spins  peak of m's variance (K)  maximum of smoothed C (K)  its height (k_B a spin)
384    8.44                      27.4                       1.43
864    21.71                     27.4                       1.69
3744   20.2                      25.5                       1.89
peak of m's variance for 8 sets of couplings drawn from the fit's errors, each cooled through half as many temperatures, 384 spins (K): 23.62, 16.79, 8.85, 8.59, 11.01, 9.92, 11.48, 23.21
their standard deviation (K): 6.24
m at the lowest temperature (2 K), from the smallest cell to the largest: 0.717, 0.892, 0.648
the largest cell's strongest wavevector at the 29 temperatures below the peak: 0.231 0.667 0 at 12; 0.231 0.667 0.5 at 10; 0.231 0.667 0.75 at 5; 0.231 0.667 0.25 at 2
its highest m there: 0.764

The lowest order after its own relaxation in r²SCAN+U+D4, polymorph S41. A supercell has its own k-mesh, so this energy doesn't compare with the primitive cell's
state         atoms  volume (Å³ an atom)  space group  E (eV)         gap (eV)  moments (μB)
lowest order  80     31.766               P1           -306124.91685  1.156     Cu +0.46,+0.46,-0.46,+0.46,-0.46,-0.46,+0.46,-0.46 Br |m| 0.00 to 0.17



Our DFT code, the lowest of the runs with spin–orbit coupling, polymorph S41. Fully relativistic potentials give this energy a zero of its own.
r²SCAN+U gives a shell that isn't half full too little orbital moment, in an f shell by several times, so its orbital and total moments here are unreliable
Magnetization: |M| = 0.0000 μB,  M = (+0.0000, -0.0000, +0.0000) μB
E sigma→0 (E₀):  -305643.133142 eV
--- Hubbard shell moments (per corrected site; Tr N in electrons; μ in μ_B) ---
  shell 0 (Cu): Tr N=9.5484  μ_S=(+0.0514, -0.3572, +0.2037)  μ_L=(-0.0015, -0.0079, +0.0032)  μ=(+0.0498, -0.3651, +0.2069)
  shell 1 (Cu): Tr N=9.5480  μ_S=(+0.0515, -0.3578, +0.2040)  μ_L=(-0.0017, -0.0078, +0.0031)  μ=(+0.0497, -0.3656, +0.2071)
  shell 2 (Cu): Tr N=9.5485  μ_S=(-0.0514, +0.3569, -0.2035)  μ_L=(+0.0015, +0.0080, -0.0032)  μ=(-0.0499, +0.3649, -0.2067)
  shell 3 (Cu): Tr N=9.5482  μ_S=(+0.0514, -0.3575, +0.2038)  μ_L=(-0.0016, -0.0078, +0.0031)  μ=(+0.0498, -0.3654, +0.2069)
  shell 4 (Cu): Tr N=9.5484  μ_S=(-0.0514, +0.3572, -0.2037)  μ_L=(+0.0015, +0.0079, -0.0032)  μ=(-0.0498, +0.3651, -0.2069)
  (the other shells' lines are left out)

Our DFT code, high-frequency dielectric tensor by linear response in HSE06, polymorph S41, and the hybrid's share of exact exchange
  3.568   -0.297   -0.096
 -0.297    3.834   -0.046
 -0.096   -0.046    3.285
3 / trace = 3 / 10.687 = 0.281
Our DFT code warned that the k-mesh looks too coarse for this response.

On the structure relaxed in r2SCAN+EpsX+D4, polymorph S41 (80 atoms, P1, 31.379 Å³ an atom). The gaps are between the points of a coarse k-mesh, and so are upper limits
method and order                E (eV)         gap (eV)  net moment (μB)  moments (μB)
r2SCAN+EpsX+D4, lowest order    -306057.10262  3.564     0.0              Cu +0.63,+0.63,-0.63,+0.63,-0.63,-0.63,+0.63,-0.63 Br |m| 0.00 to 0.14
r2SCAN+EpsX+D4, parallel spins  -306057.07051  3.246     8.0              Cu +0.64,+0.63,+0.64,+0.63,+0.64,+0.63,+0.64,+0.63 Br |m| 0.00 to 0.14
HSE06+D4, lowest order          -305550.11886  2.18      0.0              Cu +0.56,+0.56,-0.56,+0.56,-0.56,-0.56,+0.56,-0.56 Br |m| 0.00 to 0.16

The lowest order's own cell after that relaxation, and its moments over 0.3 μB, polymorph S41
a =   4.8724   6.2087  -0.1730  (Å; length 7.894)
b =  11.9044  -5.7898  -0.0284  (Å; length 13.238)
c =  -0.1956   4.1263 -24.6574  (Å; length 25.001)
element  fractional position   moment (μB)
Cu       0.9034 0.8585 0.5055  +0.63
Cu       0.6549 0.1095 0.5052  +0.63
Cu       0.1557 0.1084 0.5051  -0.63
Cu       0.9024 0.3596 0.5056  +0.63
Cu       0.4034 0.3585 0.5055  -0.63
Cu       0.1550 0.6095 0.5052  -0.63
Cu       0.6558 0.6084 0.5051  +0.63
Cu       0.4024 0.8596 0.5056  -0.63

### Limits

An order is the lowest only among the collinear ones that were tried, and on the one state of the open shells that they started from. Any temperature is for classical spins with fitted couplings. For an open f shell that isn't half filled, those leave out the shell's large anisotropy, and the temperature is no prediction.

## Charges and bonding of CuBPbBr7 in polymorph S41

It is one ordered structure, in space group P1.

Bader's analysis divides space at the surfaces across which the electron density has no gradient, so that each nucleus has a basin. The basins were found in the density of all electrons, rebuilt from the projector-augmented waves, with the weights of Yu and Trinkle in critic2. The smooth valence density was then added up in them, since a grid can't resolve the cusps at the nuclei.

The cell has 20 atoms, and these vectors in Å, which fix the axes x, y and z and all fractional coordinates: a₁ = (4.2161, 0.0064, -0.0022); a₂ = (0.5395, 6.0757, -0.0036); a₃ = (1.1010, 2.4062, 23.6007). The density is that of r²SCAN+rVV10 in VASP at 600 eV, on a 6×4×1 mesh of k-points, and is tabulated on a grid of 64×90×360 points. A Hubbard U − J of 3.1 eV on the d shell of Cu is added, as calculated in VASP for this composition, chosen within the range tried to match HSE06's moment, and the structure is kept as it was relaxed, without a U and with the relaxation's own spins. The spins are in the lowest collinear order that was found for a cell of 20 atoms, with all parallel.

```
       N       E                     dE             d eps       ncg     rms          rms(c)
DAV:   1     0.283553203851E+04    0.28355E+04   -0.81585E+04  7220   0.205E+03
DAV:   2     0.308745246030E+03   -0.25268E+04   -0.23800E+04  8148   0.776E+02
DAV:   3    -0.280209146970E+03   -0.58895E+03   -0.55781E+03 10852   0.482E+02
DAV:   4    -0.370616001664E+03   -0.90407E+02   -0.87153E+02 11872   0.216E+02
DAV:   5    -0.378240564466E+03   -0.76246E+01   -0.74681E+01 11856   0.893E+01
DAV:   6    -0.378953969727E+03   -0.71341E+00   -0.70277E+00 11536   0.252E+01    0.133E+01
DAV:   7    -0.339979047800E+03    0.38975E+02   -0.28606E+01  9560   0.125E+02    0.745E+00
DAV:   8    -0.339774241385E+03    0.20481E+00   -0.27526E+00 11672   0.176E+01    0.551E+00
DAV:   9    -0.339581711600E+03    0.19253E+00   -0.13396E+00 10488   0.146E+01    0.282E+00
DAV:  10    -0.339685370639E+03   -0.10366E+00   -0.69571E-01 11536   0.188E+01    0.120E+00
DAV:  11    -0.339704969271E+03   -0.19599E-01   -0.11766E-01 11264   0.308E+00    0.101E+00
DAV:  12    -0.339698398123E+03    0.65711E-02   -0.73625E-02 10272   0.895E+00    0.392E-01
DAV:  13    -0.339701519771E+03   -0.31216E-02   -0.23447E-02 10824   0.306E+00    0.220E-01
DAV:  14    -0.339701409039E+03    0.11073E-03   -0.70041E-03 10728   0.222E+00    0.942E-02
DAV:  15    -0.339701334366E+03    0.74673E-04   -0.10453E-03 10992   0.326E-01    0.451E-02
DAV:  16    -0.339701255272E+03    0.79094E-04   -0.34551E-04 10792   0.171E-01    0.221E-02
DAV:  17    -0.339701225291E+03    0.29981E-04   -0.75398E-05  9120   0.129E-01    0.125E-02
DAV:  18    -0.339701188519E+03    0.36772E-04   -0.32496E-05  6024   0.191E-01    0.745E-03
DAV:  19    -0.339701185452E+03    0.30676E-05   -0.10385E-04  8200   0.132E-01    0.670E-03
DAV:  20    -0.339701183713E+03    0.17389E-05   -0.57349E-05  7776   0.623E-02
   1 F= -.33970118E+03 E0= -.33970118E+03  d E =-.118270-105  mag=     2.0000
```

This is critic2's table, with the atoms in order of atomic number. Volumes are in bohr³, each of 0.14818 Å³. The last column has the valence electrons in each basin, and the columns cp, ncp and mult, which label the sites, aren't used. Nor are Pop and Lap, the sums of the whole density and its Laplacian, which the cusps spoil.

```
* Integrated atomic properties
# Integrable properties 1 to 4
# Id   cp   ncp   Name  Z   mult     Volume            Pop             Lap          electrons
  1    1    1      B    5   --   3.27104770E+01  3.30326623E+00 -9.44593204E-03  1.29126016E+00
  2    2    2      B    5   --   3.31735172E+01  3.29193187E+00  1.23010830E-02  1.29593334E+00
  3    3    3      Cu   29  --   8.38207256E+01  2.72876411E+01  9.40358779E-02  1.81249399E+01
  4    4    4      Cu   29  --   8.34433668E+01  2.79330521E+01  1.38924509E-02  1.81272333E+01
  5    5    5      Br   35  --   2.52376627E+02  3.40561532E+01 -1.46806386E-01  7.57236968E+00
  6    6    6      Br   35  --   2.72512235E+02  3.40892729E+01  5.46883643E-01  7.56042585E+00
  7    7    7      Br   35  --   2.57376761E+02  4.62117809E+01  7.07606647E-01  7.56320711E+00
  8    8    8      Br   35  --   2.57774630E+02  3.40245344E+01 -1.20530524E-01  7.55404266E+00
  9    9    9      Br   35  --   2.32101036E+02  3.40373125E+01 -2.29789802E-01  7.43676490E+00
  10   10   10     Br   35  --   2.57043370E+02  3.43403904E+01 -8.36236903E-01  7.56551714E+00
  11   11   11     Br   35  --   2.52239750E+02  3.44751435E+01  3.78127925E-01  7.57209160E+00
  12   12   12     Br   35  --   2.71579157E+02  6.01921447E+01  1.36097568E+00  7.56197142E+00
  13   13   13     Br   35  --   2.52374115E+02  3.85814447E+01 -4.15760953E-01  7.62827549E+00
  14   14   14     Br   35  --   2.51843651E+02  3.42915998E+01 -2.39442823E+00  7.62708688E+00
  15   15   15     Br   35  --   2.23025166E+02  3.40173737E+01  4.32261956E-02  7.44455283E+00
  16   16   16     Br   35  --   2.23387136E+02  3.38958120E+01 -9.00756599E-01  7.44166211E+00
  17   17   17     Br   35  --   2.30442031E+02  3.45130862E+01 -1.00236464E-01  7.43366093E+00
  18   18   18     Br   35  --   2.58059560E+02  3.45573719E+01 -7.50072278E-01  7.55443016E+00
  19   19   19     Pb   82  --   1.76846357E+02  7.43684820E+01  1.59241256E-02  1.48219665E+01
  20   20   20     Pb   82  --   1.77313485E+02  8.34689039E+01  2.73109044E+00  1.48226125E+01
------------------------------------------------------------------------------------------------
  Sum                            4.07944315E+03  7.40936698E+02 -3.45856677E-12  1.74000004E+02
```

critic2 took 7.2 s, reading the grids included, with 16 threads (AMD EPYC).

The basins hold 174.000 of the cell's 174 valence electrons, and fill 604.51 of its 604.51 Å³. An atom's charge is the valence count that the calculation gives it, less the electrons N in its basin. Its radius is that of a sphere of the basin's volume.

The moments are sums of VASP's spin density in soft-edged spheres round the atoms, as large as can be without overlapping (radii Cu 1.09 Å). They miss the spin between the spheres, so they can lie below VASP's projected moments.

| Site | Atoms | Fractional position | Valence | N | Charge (e) | Volume (Å³) | Radius (Å) | Moment in a sphere (μB) |
| --- | --- | --- | --- | --- | --- | --- | --- | --- |
| Cu1 | 1 | 0.480 0.545 0.493 | 19 | 18.125 | +0.875 | 12.42 | 1.44 | +0.57 |
| Cu2 | 1 | 0.982 0.044 0.493 | 19 | 18.127 | +0.873 | 12.36 | 1.43 | +0.56 |
| B1 | 1 | 0.780 0.435 0.731 | 3 | 1.291 | +1.709 | 4.85 | 1.05 | 0.00 |
| B2 | 1 | 0.172 0.729 0.254 | 3 | 1.296 | +1.704 | 4.92 | 1.05 | 0.00 |
| Pb1 | 1 | 0.632 0.631 0.924 | 16 | 14.822 | +1.178 | 26.21 | 1.84 | 0.00 |
| Pb2 | 1 | 0.104 0.077 0.061 | 16 | 14.823 | +1.177 | 26.28 | 1.84 | 0.00 |
| Br1 | 1 | 0.071 0.643 0.182 | 7 | 7.572 | -0.572 | 37.40 | 2.07 | 0.00 |
| Br2 | 1 | 0.024 0.010 0.276 | 7 | 7.560 | -0.560 | 40.38 | 2.13 | 0.00 |
| Br3 | 1 | 0.422 0.523 0.303 | 7 | 7.563 | -0.563 | 38.14 | 2.09 | 0.00 |
| Br4 | 1 | 0.571 0.174 0.137 | 7 | 7.554 | -0.554 | 38.20 | 2.09 | 0.00 |
| Br5 | 1 | 0.401 0.883 0.431 | 7 | 7.437 | -0.437 | 34.39 | 2.02 | +0.09 |
| Br6 | 1 | 0.051 0.268 0.682 | 7 | 7.566 | -0.566 | 38.09 | 2.09 | 0.00 |
| Br7 | 1 | 0.651 0.293 0.803 | 7 | 7.572 | -0.572 | 37.38 | 2.07 | 0.00 |
| Br8 | 1 | 0.642 0.734 0.708 | 7 | 7.562 | -0.562 | 40.24 | 2.13 | 0.00 |
| Br9 | 1 | 0.609 0.086 0.959 | 7 | 7.628 | -0.628 | 37.40 | 2.07 | 0.00 |
| Br10 | 1 | 0.094 0.560 0.026 | 7 | 7.627 | -0.627 | 37.32 | 2.07 | 0.00 |
| Br11 | 1 | 0.557 0.203 0.554 | 7 | 7.445 | -0.445 | 33.05 | 1.99 | +0.09 |
| Br12 | 1 | 0.902 0.383 0.432 | 7 | 7.442 | -0.442 | 33.10 | 1.99 | +0.09 |
| Br13 | 1 | 0.065 0.707 0.555 | 7 | 7.434 | -0.434 | 34.15 | 2.01 | +0.09 |
| Br14 | 1 | 0.131 0.787 0.848 | 7 | 7.554 | -0.554 | 38.24 | 2.09 | 0.00 |

For an error bar the charges were found again in r²SCAN+U with lighter settings: 500 eV, a 3×2×1 mesh, a grid of 50×72×288 points and no rVV10.

```
* Integrated atomic properties
# Integrable properties 1 to 4
# Id   cp   ncp   Name  Z   mult     Volume            Pop             Lap          electrons
  1    1    1      B    5   --   3.33421620E+01  3.30712190E+00  2.29393771E-03  1.31469756E+00
  2    2    2      B    5   --   3.37896752E+01  3.30421623E+00 -2.02800060E-03  1.31850367E+00
  3    3    3      Cu   29  --   8.37579838E+01  3.37308605E+01  3.20948689E-01  1.81242902E+01
  4    4    4      Cu   29  --   8.33809891E+01  3.66884664E+01  5.63811086E-01  1.81265628E+01
  5    5    5      Br   35  --   2.52333051E+02  3.38858148E+01 -4.73702963E-02  7.56667368E+00
  6    6    6      Br   35  --   2.72318846E+02  3.39342364E+01  2.17974237E-01  7.55231216E+00
  7    7    7      Br   35  --   2.57022784E+02  3.44424135E+01 -4.27717591E-01  7.55270467E+00
  8    8    8      Br   35  --   2.57688249E+02  3.38496834E+01  1.50806682E-01  7.55682353E+00
  9    9    9      Br   35  --   2.32208498E+02  3.43619207E+01  2.25139157E-01  7.43780413E+00
  10   10   10     Br   35  --   2.56726684E+02  3.38911050E+01  9.80002181E-01  7.55755506E+00
  11   11   11     Br   35  --   2.52140005E+02  3.42049565E+01  3.31142562E-01  7.56400381E+00
  12   12   12     Br   35  --   2.71392807E+02  4.48448410E+01 -8.56864520E-02  7.55287472E+00
  13   13   13     Br   35  --   2.52751108E+02  3.41062614E+01 -4.40652256E-01  7.63741114E+00
  14   14   14     Br   35  --   2.52215780E+02  3.39847237E+01  2.86260762E-01  7.63617955E+00
  15   15   15     Br   35  --   2.23051837E+02  3.38237115E+01 -1.33999863E+00  7.44571103E+00
  16   16   16     Br   35  --   2.23414398E+02  3.40625400E+01 -7.64018185E-01  7.44275502E+00
  17   17   17     Br   35  --   2.30544349E+02  3.66650251E+01 -1.34737004E-01  7.43461336E+00
  18   18   18     Br   35  --   2.57973785E+02  3.39098552E+01  3.74135957E-01  7.55714655E+00
  19   19   19     Pb   82  --   1.76459651E+02  7.38420944E+01  2.83437879E-02  1.48103644E+01
  20   20   20     Pb   82  --   1.76930511E+02  7.36001567E+01 -2.38650619E-01  1.48110052E+01
------------------------------------------------------------------------------------------------
  Sum                            4.07944315E+03  7.14440004E+02  8.02063971E-12  1.73999992E+02
```

critic2 took 5.0 s, reading the grids included, with 16 threads (AMD EPYC).

Then they were found with those settings in the hybrid HSE06, with no U.

```
       N       E                     dE             d eps       ncg     rms          rms(c)
DAV:   1    -0.756247636218E+02   -0.75625E+02   -0.67892E+00  2388   0.278E+01    0.215E+00
DAV:   2    -0.755748768237E+02    0.49887E-01   -0.26348E-01  2892   0.939E+00    0.154E+00
DAV:   3    -0.755297579881E+02    0.45119E-01   -0.96451E-02  2764   0.509E+00    0.100E+00
DAV:   4    -0.755143416888E+02    0.15416E-01   -0.28389E-02  2260   0.251E+00    0.662E-01
DAV:   5    -0.755086515714E+02    0.56901E-02   -0.13718E-02  1972   0.186E+00    0.426E-01
DAV:   6    -0.755069178268E+02    0.17337E-02   -0.61374E-03  1636   0.877E-01    0.287E-01
DAV:   7    -0.755063085349E+02    0.60929E-03   -0.20805E-03  1216   0.591E-01    0.199E-01
DAV:   8    -0.755061086835E+02    0.19985E-03   -0.13214E-03  1176   0.381E-01    0.138E-01
DAV:   9    -0.755060186464E+02    0.90037E-04   -0.41363E-04   868   0.347E-01    0.102E-01
DAV:  10    -0.755059886905E+02    0.29956E-04   -0.36684E-04   864   0.294E-01    0.729E-02
DAV:  11    -0.755059867005E+02    0.19899E-05   -0.24310E-04   840   0.277E-01    0.532E-02
DAV:  12    -0.755059942930E+02   -0.75925E-05   -0.19321E-04   840   0.244E-01    0.390E-02
DAV:  13    -0.755060049343E+02   -0.10641E-04   -0.16022E-04   828   0.229E-01    0.286E-02
DAV:  14    -0.755060149495E+02   -0.10015E-04   -0.12296E-04   816   0.217E-01
   1 F= -.75506015E+02 E0= -.75506015E+02  d E =-.208214E-28  mag=     2.0000
```

```
* Integrated atomic properties
# Integrable properties 1 to 4
# Id   cp   ncp   Name  Z   mult     Volume            Pop             Lap          electrons
  1    1    1      B    5   --   3.31898799E+01  3.31095934E+00  7.29704855E-03  1.31874165E+00
  2    2    2      B    5   --   3.36343804E+01  3.30766865E+00 -1.47088022E-03  1.32217887E+00
  3    3    3      Cu   29  --   8.41853766E+01  3.37313842E+01  3.19862307E-01  1.81244338E+01
  4    4    4      Cu   29  --   8.38132327E+01  3.66887576E+01  5.54966750E-01  1.81266382E+01
  5    5    5      Br   35  --   2.52555324E+02  3.38856296E+01 -6.74202551E-02  7.56739690E+00
  6    6    6      Br   35  --   2.72519052E+02  3.39333179E+01  2.18587370E-01  7.55250929E+00
  7    7    7      Br   35  --   2.57128037E+02  3.44426289E+01 -4.42572314E-01  7.55375495E+00
  8    8    8      Br   35  --   2.58729174E+02  3.38649948E+01  1.69145610E-01  7.57213528E+00
  9    9    9      Br   35  --   2.31884316E+02  3.43606562E+01  2.29500810E-01  7.43517144E+00
  10   10   10     Br   35  --   2.56843586E+02  3.38913277E+01  1.03065646E+00  7.55850731E+00
  11   11   11     Br   35  --   2.52361736E+02  3.42048271E+01  3.51874945E-01  7.56468288E+00
  12   12   12     Br   35  --   2.71594278E+02  4.48436943E+01 -1.04389518E-01  7.55287939E+00
  13   13   13     Br   35  --   2.54093451E+02  3.41242042E+01 -4.25403567E-01  7.65486188E+00
  14   14   14     Br   35  --   2.53549550E+02  3.40026333E+01  3.34550371E-01  7.65362286E+00
  15   15   15     Br   35  --   2.22676449E+02  3.38229692E+01 -1.41410455E+00  7.44358424E+00
  16   16   16     Br   35  --   2.23051439E+02  3.40620625E+01 -7.27010293E-01  7.44087744E+00
  17   17   17     Br   35  --   2.30212804E+02  3.66639674E+01 -1.12696305E-01  7.43216191E+00
  18   18   18     Br   35  --   2.59017237E+02  3.39251967E+01  3.61425184E-01  7.57244405E+00
  19   19   19     Pb   82  --   1.73963760E+02  7.38076006E+01 -1.09908774E-02  1.47763873E+01
  20   20   20     Pb   82  --   1.74440091E+02  7.35656195E+01 -2.71808295E-01  1.47770228E+01
------------------------------------------------------------------------------------------------
  Sum                            4.07944315E+03  7.14440100E+02  7.45675743E-12  1.73999992E+02
```

The error bar is the root of the sum of the squares of the two changes in each element's mean. It covers the settings and the choice between these two functionals, and not the choice of how to divide space.

| Element | First run (e) | Lighter settings (e) | HSE06 (e) | ± |
| --- | --- | --- | --- | --- |
| Cu | +0.874 | +0.875 | +0.874 | 0.001 |
| B | +1.706 | +1.683 | +1.680 | 0.023 |
| Pb | +1.178 | +1.189 | +1.223 | 0.036 |
| Br | -0.537 | -0.535 | -0.540 | 0.005 |

Hirshfeld's rule divides space otherwise. It shares the density at each point among the atoms in proportion to their free, neutral densities, and usually gives smaller charges. Here it was applied to the smooth valence density of the first run.

```
* Integrated atomic properties
# Integrable properties 1 to 4
# Id   cp   ncp   Name  Z   mult     Volume            Pop             Lap          electrons
  1    1    1      B    5   --   1.03196039E+02  4.91790623E+00  1.83567332E+00  2.86889302E+00
  2    2    2      B    5   --   1.03287860E+02  4.90193111E+00  1.82512160E+00  2.86894416E+00
  3    3    3      Cu   29  --   1.22847553E+02  2.78836276E+01  3.88478613E-01  1.86860422E+01
  4    4    4      Cu   29  --   1.23253719E+02  2.85299632E+01  3.81903109E-01  1.86890873E+01
  5    5    5      Br   35  --   2.26195940E+02  3.34968612E+01 -6.75691989E-01  7.02583034E+00
  6    6    6      Br   35  --   2.49331699E+02  3.35499663E+01 -5.93785333E-01  7.03370383E+00
  7    7    7      Br   35  --   2.33674980E+02  4.56744512E+01 -6.33776836E-01  7.03814583E+00
  8    8    8      Br   35  --   2.23314355E+02  3.36726040E+01 -6.14263993E-01  7.20710800E+00
  9    9    9      Br   35  --   2.12550460E+02  3.37405486E+01 -1.88196156E-01  7.15742968E+00
  10   10   10     Br   35  --   2.32792461E+02  3.38002656E+01 -6.23458132E-01  7.03765506E+00
  11   11   11     Br   35  --   2.26251342E+02  3.39157563E+01 -6.75980176E-01  7.02548075E+00
  12   12   12     Br   35  --   2.48506560E+02  5.96507757E+01 -6.14721566E-01  7.03317918E+00
  13   13   13     Br   35  --   2.06089659E+02  3.81525767E+01 -8.61994571E-01  7.20538146E+00
  14   14   14     Br   35  --   2.06024581E+02  3.38637614E+01 -8.59669003E-01  7.20522652E+00
  15   15   15     Br   35  --   2.02634821E+02  3.37146691E+01 -2.04600671E-01  7.15927608E+00
  16   16   16     Br   35  --   2.03135048E+02  3.35944537E+01 -2.00733240E-01  7.15774911E+00
  17   17   17     Br   35  --   2.10747755E+02  3.42184687E+01 -1.81800790E-01  7.15658962E+00
  18   18   18     Br   35  --   2.23398544E+02  3.42053715E+01 -6.14891226E-01  7.20742657E+00
  19   19   19     Pb   82  --   2.61031288E+02  7.51766391E+01  1.55682273E+00  1.56185780E+01
  20   20   20     Pb   82  --   2.61178490E+02  8.42761010E+01  1.55556431E+00  1.56182777E+01
------------------------------------------------------------------------------------------------
  Sum                            4.07944315E+03  7.40936698E+02 -1.47197854E-09  1.74000004E+02
```

critic2 took 10.0 s, reading the grids included, with 16 threads (AMD EPYC).

| Element | Valence | Mean N | Hirshfeld charge (e) | Bader charge (e) |
| --- | --- | --- | --- | --- |
| Cu | 19 | 18.688 | +0.312 | +0.874 |
| B | 3 | 2.869 | +0.131 | +1.706 |
| Pb | 16 | 15.618 | +0.382 | +1.178 |
| Br | 7 | 7.118 | -0.118 | -0.537 |

The nominal charges are oxidation states that were assumed with the composition, and not calculated, so they need not be this structure's. Against them the mean Bader charges are Cu +0.87 for +2 (44%), B +1.71 for +3 (57%), Pb +1.18 for +2 (59%) and Br -0.54 for -1 (54%).

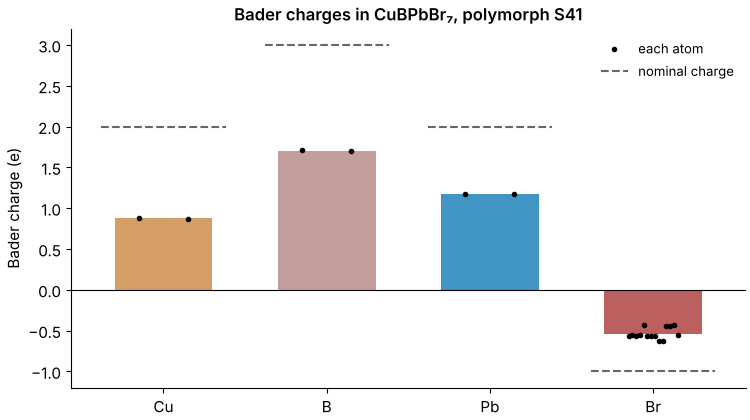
The Bader charge of each atom (dots) and each element's mean (bars), with the assumed nominal charges (dashed).

Neighbours are pairs with no third atom in the sphere that they span, and within 1.2 times either atom's nearest distance, with each distance scaled by the two covalent radii. A contact with under a fifth of the density of the densest one between the same elements is left out, as is one whose line dips twice. Along each pair's straight line the density of all electrons was interpolated, and its least value found. That lies close to the bond critical point of an unbent bond. It is low where closed shells touch, and higher where electrons are shared. Its place divides the distance into two radii.

| Pair | Distance (Å) | In the cell | Least density (e/Å³) | First radius (Å) | Second radius (Å) |
| --- | --- | --- | --- | --- | --- |
| B1–Br8 | 1.892 | 1 | 0.970 | 0.57 | 1.32 |
| B2–Br2 | 1.892 | 1 | 0.970 | 0.57 | 1.32 |
| B1–Br7 | 1.904 | 1 | 0.949 | 0.57 | 1.33 |
| B2–Br1 | 1.904 | 1 | 0.948 | 0.57 | 1.33 |
| B1–Br6 | 1.905 | 1 | 0.945 | 0.57 | 1.33 |
| B2–Br3 | 1.906 | 1 | 0.944 | 0.57 | 1.33 |
| Cu2–Br13 | 2.409 | 1 | 0.440 | 1.06 | 1.35 |
| Cu2–Br12 | 2.412 | 1 | 0.435 | 1.06 | 1.35 |
| Cu1–Br5 | 2.413 | 1 | 0.435 | 1.06 | 1.35 |
| Cu1–Br11 | 2.414 | 1 | 0.433 | 1.06 | 1.35 |
| Cu1–Br13 | 2.444 | 1 | 0.409 | 1.08 | 1.37 |
| Cu2–Br5 | 2.447 | 1 | 0.407 | 1.08 | 1.37 |
| Cu1–Br12 | 2.449 | 1 | 0.405 | 1.08 | 1.37 |
| Cu2–Br11 | 2.449 | 1 | 0.404 | 1.08 | 1.37 |
| Pb1–Br14 | 2.867 | 1 | 0.286 | 1.38 | 1.49 |
| Pb2–Br4 | 2.868 | 1 | 0.285 | 1.38 | 1.49 |
| Pb1–Br14 | 2.872 | 1 | 0.283 | 1.38 | 1.49 |
| Pb2–Br4 | 2.872 | 1 | 0.283 | 1.38 | 1.49 |
| Pb1–Br9 | 2.972 | 1 | 0.228 | 1.43 | 1.55 |
| Pb2–Br10 | 2.973 | 1 | 0.228 | 1.43 | 1.55 |
| Pb1–Br10 | 3.151 | 1 | 0.168 | 1.54 | 1.61 |
| Pb2–Br9 | 3.153 | 1 | 0.167 | 1.54 | 1.61 |
| Pb1–Br10 | 3.266 | 1 | 0.136 | 1.60 | 1.67 |
| Pb2–Br9 | 3.268 | 1 | 0.135 | 1.60 | 1.67 |
| Pb1–Br9 | 3.350 | 1 | 0.112 | 1.64 | 1.71 |
| Pb2–Br10 | 3.351 | 1 | 0.112 | 1.64 | 1.71 |

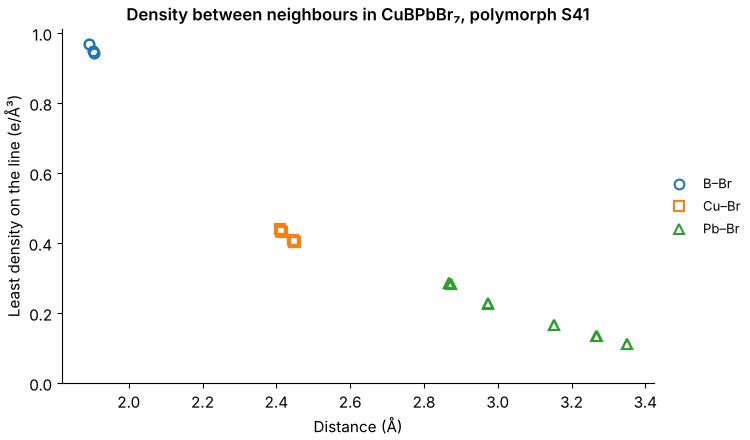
The least electron density on the straight line between each pair of neighbours, against their distance.

This is the density in e/Å³ along the densest contact of each pair of elements, against the share of the way from the first atom to the second.

| Share | B–Br, 1.89 Å | Cu–Br, 2.41 Å | Pb–Br, 2.87 Å |
| --- | --- | --- | --- |
| 0.15 | 3.56 | 23.2 | 21.3 |
| 0.20 | 1.37 | 8.55 | 8.81 |
| 0.25 | 1.01 | 3.09 | 3.49 |
| 0.30 | 0.97 | 1.27 | 1.47 |
| 0.35 | 0.985 | 0.662 | 0.712 |
| 0.40 | 1.01 | 0.469 | 0.414 |
| 0.45 | 1.07 | 0.443 | 0.303 |
| 0.50 | 1.16 | 0.501 | 0.289 |
| 0.55 | 1.3 | 0.623 | 0.343 |
| 0.60 | 1.49 | 0.816 | 0.464 |
| 0.65 | 1.87 | 1.09 | 0.674 |
| 0.70 | 2.94 | 1.5 | 0.992 |
| 0.75 | 6.7 | 2.39 | 1.49 |
| 0.80 | 20.1 | 6.14 | 2.83 |
| 0.85 | 60.3 | 24.7 | 10.8 |

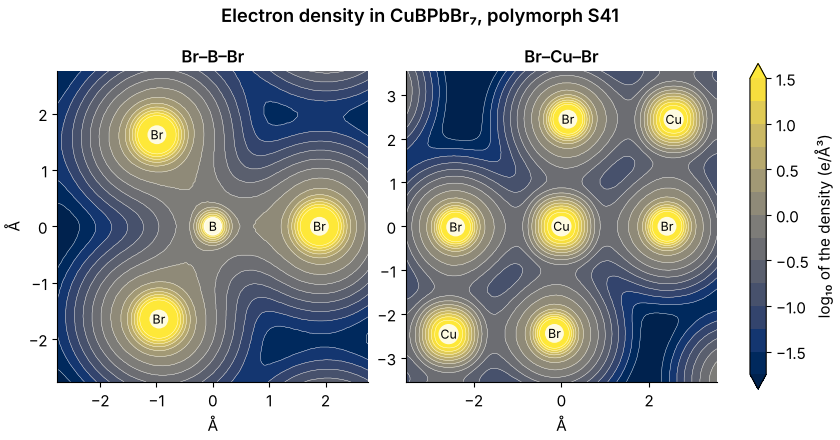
The density of all electrons in planes through Br–B–Br and Br–Cu–Br, with contours a quarter of a decade apart. Atoms within 0.35 Å of a plane are labelled.

The electron localisation function, ELF, is near 1 where electrons pair, 0.5 in a uniform gas, and near 0 between closed shells. It was found from the smooth valence orbitals, as the mean of the two spins', on a grid of 28×40×144 points, so it is only qualitative near a nucleus, and means nothing inside the cores. These are its values along the same lines.

| Share | B–Br | Cu–Br | Pb–Br |
| --- | --- | --- | --- |
| 0.25 | 0.73 | 0.29 | 0.21 |
| 0.30 | 0.84 | 0.17 | 0.35 |
| 0.35 | 0.88 | 0.11 | 0.39 |
| 0.40 | 0.89 | 0.14 | 0.28 |
| 0.45 | 0.89 | 0.33 | 0.22 |
| 0.50 | 0.87 | 0.59 | 0.31 |
| 0.55 | 0.85 | 0.77 | 0.53 |
| 0.60 | 0.82 | 0.85 | 0.73 |
| 0.65 | 0.78 | 0.87 | 0.82 |
| 0.70 | 0.71 | 0.86 | 0.85 |
| 0.75 | 0.61 | 0.82 | 0.85 |

| Pair | Mean ELF where the density is least |
| --- | --- |
| B–Br | 0.84 |
| Cu–Br | 0.28 |
| Pb–Br | 0.19 |

Only the outer shell of B counts in this ELF, which raises it beside that element even where a bond is ionic. A high value there doesn't show covalent bonding.

Its maxima above 0.6 that lie over 0.45 Å from every nucleus mark bonding pairs, lone pairs, or the closed outer shell of an anion or a cation. One this close to a heavy atom can lie inside its core. In a void with almost no density the function is unreliable. Those over 0.5 Å beyond the nearest atom's covalent radius aren't listed. This is the highest beside each site.

| Nearest site | ELF | Fractional position | Distance (Å) | Next nearest | Its distance (Å) |
| --- | --- | --- | --- | --- | --- |
| Br1 | 0.93 | 0.179 0.525 0.181 | 0.82 | B2 | 2.24 |
| Br8 | 0.93 | 0.536 0.775 0.736 | 0.83 | B1 | 2.24 |
| Br2 | 0.93 | 0.929 0.075 0.250 | 0.81 | B2 | 2.26 |
| Br7 | 0.93 | 0.750 0.175 0.806 | 0.80 | B1 | 2.26 |
| Br3 | 0.93 | 0.429 0.575 0.333 | 0.82 | B2 | 2.29 |
| Br6 | 0.93 | 0.071 0.350 0.653 | 0.81 | B1 | 2.26 |
| Br13 | 0.92 | 0.143 0.750 0.583 | 0.84 | Cu2 | 2.72 |
| Br5 | 0.92 | 0.321 0.850 0.403 | 0.81 | Cu1 | 2.75 |
| Br12 | 0.91 | 0.821 0.350 0.403 | 0.83 | Cu2 | 2.76 |
| Br11 | 0.91 | 0.643 0.225 0.583 | 0.83 | Cu2 | 2.80 |
| Br14 | 0.91 | 0.143 0.725 0.819 | 0.80 | Pb1 | 3.25 |
| Br4 | 0.90 | 0.571 0.075 0.167 | 0.88 | Br1 | 3.23 |
| Br9 | 0.89 | 0.500 0.175 0.938 | 0.82 | Pb1 | 2.87 |
| Br10 | 0.89 | 0.964 0.625 0.049 | 0.85 | Pb2 | 2.92 |
| B1 | 0.89 | 0.714 0.550 0.722 | 0.74 | Br8 | 1.15 |
| B2 | 0.89 | 0.143 0.700 0.222 | 0.80 | Br1 | 1.11 |

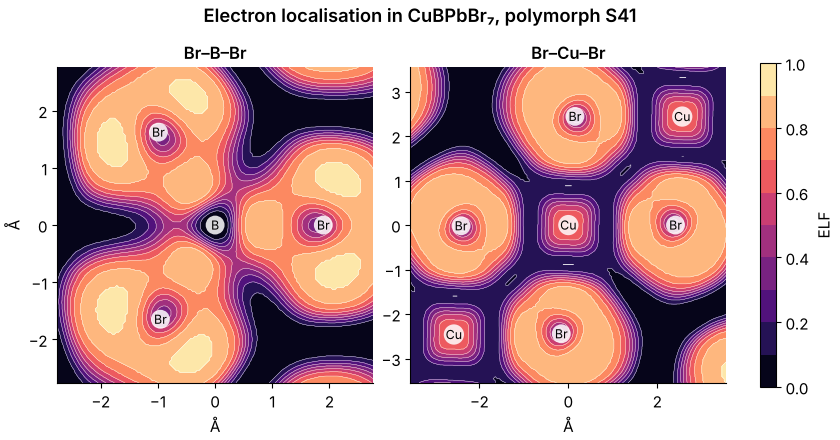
The electron localisation function of the valence electrons in planes through Br–B–Br and Br–Cu–Br. Atoms within 0.35 Å of a plane are labelled, and values inside their cores mean nothing. Any specks or ragged edges where the density is low are numerical noise.

VASP averages an electron's electrostatic energy in the smooth density over a small sphere round each nucleus. Between atoms of one element, a lower energy tends to bind the core electrons more tightly. It isn't a core level, which also feels exchange and correlation, and the true shape of the atom's own shells inside its sphere. So calculated core levels can split by more or less. These are VASP's values in eV, with the atoms in order of atomic number.

```
 average (electrostatic) potential at core
       1 -34.8362       2 -34.8294       3-102.1881       4-102.1604       5 -69.7268
       6 -69.6644       7 -69.7281       8 -68.8229       9 -69.6065      10 -69.7350
      11 -69.7312      12 -69.6733      13 -69.1629      14 -69.1640      15 -69.6458
      16 -69.6559      17 -69.6193      18 -68.8218      19 -60.5862      20 -60.5882
```

| Site | Energy at the core (eV) | Below the element's mean (eV) | Madelung potential of the Bader charges (V) | Of the nominal charges (V) |
| --- | --- | --- | --- | --- |
| Cu1 | -102.188 | +0.01 | -6.79 | -14.68 |
| Cu2 | -102.160 | -0.01 | -6.86 | -14.83 |
| B1 | -34.836 | 0.00 | -14.35 | -25.74 |
| B2 | -34.829 | 0.00 | -14.33 | -25.74 |
| Pb1 | -60.586 | 0.00 | -7.39 | -12.33 |
| Pb2 | -60.588 | 0.00 | -7.39 | -12.32 |
| Br1 | -69.727 | +0.24 | +7.03 | +12.00 |
| Br2 | -69.664 | +0.18 | +6.27 | +10.61 |
| Br3 | -69.728 | +0.25 | +6.25 | +10.56 |
| Br4 | -68.823 | -0.66 | +4.52 | +7.85 |
| Br5 | -69.606 | +0.12 | +4.13 | +10.22 |
| Br6 | -69.735 | +0.25 | +6.28 | +10.56 |
| Br7 | -69.731 | +0.25 | +7.05 | +12.00 |
| Br8 | -69.673 | +0.19 | +6.30 | +10.60 |
| Br9 | -69.163 | -0.32 | +6.29 | +10.62 |
| Br10 | -69.164 | -0.32 | +6.28 | +10.62 |
| Br11 | -69.646 | +0.16 | +4.03 | +9.98 |
| Br12 | -69.656 | +0.17 | +4.03 | +10.00 |
| Br13 | -69.619 | +0.14 | +4.13 | +10.25 |
| Br14 | -68.822 | -0.66 | +4.54 | +7.85 |

The Madelung potentials are Ewald sums over point charges at the other nuclei. A higher one binds electrons more tightly, but it leaves out the atom's own charge and the shapes of its neighbours, so it need not follow small shifts. Their energy, E = ½ Σ qV, is -3.01 eV per atom with the Bader charges and -10.16 with the nominal ones.

## Thermal conductivity of the lattice of polymorph S41

The phonons here are calculated in the learned interatomic potential that was used for the structure search.

Phonons carry heat in two ways. Each mode travels as a particle until it is scattered, which gives κ = Σ c·v·v·τ/V from its heat capacity c, group velocity v and lifetime τ. Where branches lie closer together than their widths, heat also passes between them like a wave. That second part, the coherence, comes from the terms of the Green–Kubo formula that join two different branches at one wave vector, each weighted by a Lorentzian of their difference in frequency with the sum of their widths. It is negligible in simple crystals, but its share grows with temperature, and it can dominate in large or soft cells. Both need the modes' widths, and so the cubic part of the energy.

### Polymorph S41

The structure (20 atoms in the primitive cell) is at rest in the potential, and its harmonic constants come from a supercell of 1440 atoms.

#### How anharmonic it is

Six supercells were drawn at each temperature from the harmonic phonons' own distribution of displacements, with zero-point motion and without modes under 0.3 THz. The measure is the rms of the force that the harmonic constants miss, over the rms of the whole force. The test's supercell is smaller than the phonons', and has harmonic constants of its own. Perturbation theory is taken here to be rough where that passes 0.4.

| T (K) | All atoms | B | Cu | Br | Pb |
| --- | --- | --- | --- | --- | --- |
| 100 | 0.228 | 0.199 | 0.164 | 0.258 | 0.229 |
| 300 | 0.449 | 0.312 | 0.293 | 0.521 | 0.389 |
| 600 | 0.658 | 0.487 | 0.522 | 0.718 | 0.474 |

#### Third-order force constants

Each atom of the primitive cell was moved by ±0.03 Å along each axis, together with each atom within 6.73 Å of it, in a supercell of 180 atoms. That took 29,304 supercells. From the force F on a third atom, Φ = −[F(+,+) − F(+,−) − F(−,+) + F(−,−)]/(4h²), where h is the step. The constants were kept for the 16,542 ordered sets of three atoms, the first in the primitive cell, that all lie within that range of one another. They should not depend on the order of the three, and averaging over the orders changed them by 0.44%. They should also sum to zero over any one atom, since moving the whole crystal costs nothing. The cut-off breaks that rule slightly, and restoring it changed them by 0.54%.

#### Widths

A mode decays into two others, or merges with one, at a rate given by the golden rule, and its width is that rate over 2π. The sum runs over a mesh of 420 wave vectors, of which 212 are distinct, with tetrahedra for the conservation of energy. Natural isotopes add a width that doesn't depend on temperature. Widths here are full widths in THz, and a lifetime is τ = 1/(2π × width). These are the optical modes at Γ. The rule fails for a mode that is wider than its frequency, and overstates the isotopes' width in a flat branch. No separate long-range electric term is added to the phonons, so the splitting of longitudinal from transverse optical modes is missing at Γ and rough near it.

| Mode | THz | Width at 100 K | 300 K | 600 K | From isotopes | Lifetime at 300 K (ps) |
| --- | --- | --- | --- | --- | --- | --- |
| 4 | 0.15 | 0.0657 | overdamped | overdamped | 0.0000 | overdamped |
| 5 | 0.23 | 0.0144 | 0.0438 | 0.0877 | 0.0000 | 3.64 |
| 6 | 0.36 | 0.0260 | 0.0790 | 0.1583 | 0.0000 | 2.01 |
| 7 | 0.40 | 0.0444 | 0.1346 | 0.2694 | 0.0000 | 1.18 |
| 8 | 0.48 | 0.0150 | 0.0458 | 0.0917 | 0.0000 | 3.48 |
| 9 | 0.56 | 0.0160 | 0.0489 | 0.0980 | 0.0000 | 3.25 |
| 10 | 0.62 | 0.0336 | 0.1024 | 0.2051 | 0.0000 | 1.55 |
| 11 | 0.63 | 0.0576 | 0.1747 | 0.3497 | 0.0000 | 0.911 |
| 12 | 0.86 | 0.0298 | 0.0906 | 0.1814 | 0.0002 | 1.75 |
| 13 | 0.89 | 0.0447 | 0.1363 | 0.2729 | 0.0003 | 1.17 |
| 14 | 0.90 | 0.0387 | 0.1176 | 0.2356 | 0.0003 | 1.35 |
| 15 | 0.94 | 0.0336 | 0.1025 | 0.2053 | 0.0002 | 1.55 |
| 16 | 0.97 | 0.0307 | 0.0936 | 0.1875 | 0.0002 | 1.70 |
| 17 | 1.10 | 0.0391 | 0.1203 | 0.2412 | 0.0001 | 1.32 |
| 18 | 1.18 | 0.0439 | 0.1327 | 0.2655 | 0.0001 | 1.20 |
| 19 | 1.32 | 0.0557 | 0.1684 | 0.3370 | 0.0001 | 0.945 |
| 20 | 1.50 | 0.0702 | 0.2098 | 0.4195 | 0.0024 | 0.750 |
| 21 | 1.56 | 0.0862 | 0.2572 | 0.5141 | 0.0021 | 0.614 |
| 22 | 1.63 | 0.0765 | 0.2382 | 0.4783 | 0.0003 | 0.667 |
| 23 | 1.69 | 0.0904 | 0.2832 | 0.5690 | 0.0002 | 0.561 |
| 24 | 1.75 | 0.0470 | 0.1442 | 0.2891 | 0.0010 | 1.10 |
| 25 | 1.78 | 0.0454 | 0.1388 | 0.2781 | 0.0012 | 1.14 |
| 26 | 1.93 | 0.0714 | 0.2187 | 0.4384 | 0.0004 | 0.726 |
| 27 | 2.01 | 0.0449 | 0.1389 | 0.2786 | 0.0012 | 1.14 |
| 28 | 2.28 | 0.1440 | 0.4515 | 0.9069 | 0.0000 | 0.352 |
| 29 | 2.29 | 0.0366 | 0.1111 | 0.2226 | 0.0003 | 1.43 |
| 30 | 2.35 | 0.0605 | 0.1823 | 0.3650 | 0.0007 | 0.869 |
| 31 | 2.50 | 0.0533 | 0.1609 | 0.3222 | 0.0006 | 0.986 |
| 32 | 2.66 | 0.1325 | 0.4068 | 0.8156 | 0.0022 | 0.389 |
| 33 | 2.70 | 0.0656 | 0.1946 | 0.3889 | 0.0016 | 0.811 |
| 34 | 3.15 | 0.0123 | 0.0409 | 0.0828 | 0.0005 | 3.84 |
| 35 | 3.32 | 0.0800 | 0.2439 | 0.4888 | 0.0015 | 0.648 |
| 36 | 3.32 | 0.0727 | 0.2215 | 0.4439 | 0.0014 | 0.714 |
| 37 | 3.34 | 0.0920 | 0.2845 | 0.5708 | 0.0046 | 0.551 |
| 38 | 3.41 | 0.1389 | 0.4085 | 0.8155 | 0.0004 | 0.389 |
| 39 | 3.71 | 0.0562 | 0.1668 | 0.3335 | 0.0017 | 0.945 |
| 40 | 3.73 | 0.0266 | 0.0804 | 0.1611 | 0.0023 | 1.93 |
| 41 | 4.55 | 0.0037 | 0.0107 | 0.0213 | 0.0315 | 3.77 |
| 42 | 4.55 | 0.0031 | 0.0089 | 0.0177 | 0.0249 | 4.71 |
| 43 | 4.61 | 0.0028 | 0.0080 | 0.0159 | 0.0236 | 5.04 |
| 44 | 4.61 | 0.0031 | 0.0090 | 0.0178 | 0.0208 | 5.35 |
| 45 | 4.95 | 0.1867 | 0.5179 | 1.0277 | 0.0019 | 0.306 |
| 46 | 4.97 | 0.1673 | 0.4657 | 0.9243 | 0.0004 | 0.341 |
| 47 | 5.26 | 0.0532 | 0.1485 | 0.2950 | 0.0052 | 1.04 |
| 48 | 5.42 | 0.0365 | 0.1018 | 0.2022 | 0.0065 | 1.47 |
| 49 | 6.81 | 0.0393 | 0.1090 | 0.2163 | 0.0658 | 0.911 |
| 50 | 6.85 | 0.0469 | 0.1287 | 0.2550 | 0.0085 | 1.16 |
| 51 | 7.58 | 0.0174 | 0.0482 | 0.0955 | 0.0679 | 1.37 |
| 52 | 7.85 | 0.0253 | 0.0677 | 0.1336 | 0.0018 | 2.29 |
| 53 | 8.42 | 0.0003 | 0.0007 | 0.0013 | the rule fails | none |
| 54 | 8.43 | 0.0003 | 0.0008 | 0.0016 | the rule fails | none |
| 55 | 11.12 | 0.0001 | 0.0002 | 0.0003 | the rule fails | none |
| 56 | 11.15 | 0.0001 | 0.0002 | 0.0003 | the rule fails | none |
| 57 | 24.29 | 0.0169 | 0.0573 | 0.1174 | 2.2845 | 0.0680 |
| 58 | 24.47 | 0.0111 | 0.0370 | 0.0756 | 2.8734 | 0.0547 |
| 59 | 25.00 | 0.0311 | 0.0850 | 0.1671 | 0.8386 | 0.172 |
| 60 | 25.31 | 0.0517 | 0.1361 | 0.2652 | 0.4128 | 0.290 |

Over the whole mesh at 300 K, with the branches numbered by frequency and the means weighted by heat capacity:

| Branch | Mean THz | Heat capacity (kJ/(m³ K)) | Mean speed (km/s) | Mean width (THz) | Particle conductivity (mW/(m K)) |
| --- | --- | --- | --- | --- | --- |
| 1 | 0.53 | 22.0 | 0.679 | 0.0845 | 11.5 |
| 2 | 0.60 | 22.6 | 0.556 | 0.0833 | 7.9 |
| 3 | 0.68 | 22.7 | 0.545 | 0.0772 | 7.2 |
| 4 | 0.73 | 22.7 | 0.479 | 0.0801 | 5.8 |
| 5 | 0.78 | 22.7 | 0.476 | 0.0813 | 5.5 |
| 6 | 0.82 | 22.7 | 0.463 | 0.0809 | 5.4 |
| 7 | 0.86 | 22.7 | 0.456 | 0.0867 | 5.1 |
| 8 | 0.91 | 22.7 | 0.450 | 0.0889 | 5.2 |
| 9 | 0.97 | 22.7 | 0.491 | 0.0925 | 5.0 |
| 10 | 1.01 | 22.7 | 0.452 | 0.0951 | 3.7 |
| 11 | 1.06 | 22.7 | 0.503 | 0.0931 | 5.0 |
| 12 | 1.13 | 22.7 | 0.452 | 0.0981 | 3.5 |
| 13 | 1.18 | 22.7 | 0.486 | 0.1013 | 3.9 |
| 14 | 1.23 | 22.7 | 0.515 | 0.1046 | 5.4 |
| 15 | 1.30 | 22.7 | 0.500 | 0.1165 | 4.2 |
| 16 | 1.34 | 22.7 | 0.519 | 0.1175 | 4.2 |
| 17 | 1.42 | 22.7 | 0.518 | 0.1274 | 18.4 |
| 18 | 1.48 | 22.6 | 0.474 | 0.1525 | 2.7 |
| 19 | 1.55 | 22.6 | 0.394 | 0.1711 | 3.1 |
| 20 | 1.62 | 22.6 | 0.292 | 0.1930 | 2.0 |
| 21 | 1.67 | 22.6 | 0.303 | 0.1974 | 2.5 |
| 22 | 1.74 | 22.6 | 0.256 | 0.1897 | 0.6 |
| 23 | 1.79 | 22.6 | 0.231 | 0.1860 | 0.6 |
| 24 | 1.82 | 22.6 | 0.320 | 0.1857 | 2.5 |
| 25 | 1.92 | 22.6 | 0.442 | 0.1640 | 3.3 |
| 26 | 2.01 | 22.6 | 0.393 | 0.1975 | 2.3 |
| 27 | 2.07 | 22.5 | 0.351 | 0.2066 | 1.9 |
| 28 | 2.14 | 22.5 | 0.739 | 0.1704 | 15.6 |
| 29 | 2.35 | 22.5 | 0.764 | 0.2284 | 8.5 |
| 30 | 2.53 | 22.4 | 0.887 | 0.2272 | 22.1 |
| 31 | 2.64 | 22.4 | 0.801 | 0.2473 | 13.5 |
| 32 | 2.81 | 22.4 | 1.214 | 0.2248 | 28.7 |
| 33 | 3.00 | 22.3 | 1.054 | 0.2261 | 19.9 |
| 34 | 3.18 | 22.3 | 1.030 | 0.2602 | 13.3 |
| 35 | 3.29 | 22.2 | 0.667 | 0.2524 | 4.0 |
| 36 | 3.48 | 22.2 | 0.832 | 0.1536 | 11.6 |
| 37 | 3.77 | 22.1 | 0.635 | 0.1730 | 5.4 |
| 38 | 3.92 | 22.0 | 0.749 | 0.2539 | 7.0 |
| 39 | 4.07 | 22.0 | 0.705 | 0.3050 | 5.8 |
| 40 | 4.24 | 21.9 | 0.679 | 0.2653 | 5.7 |
| 41 | 4.48 | 21.8 | 0.125 | 0.1345 | 0.3 |
| 42 | 4.52 | 21.8 | 0.144 | 0.1211 | 0.3 |
| 43 | 4.57 | 21.8 | 0.055 | 0.0458 | 0.1 |
| 44 | 4.57 | 21.8 | 0.067 | 0.0475 | 0.2 |
| 45 | 4.67 | 21.7 | 0.238 | 0.1329 | 0.7 |
| 46 | 4.70 | 21.7 | 0.282 | 0.1701 | 0.8 |
| 47 | 5.11 | 21.5 | 0.376 | 0.1642 | 1.3 |
| 48 | 5.28 | 21.4 | 0.482 | 0.1416 | 2.3 |
| 49 | 6.84 | 20.6 | 0.155 | 0.1364 | 0.5 |
| 50 | 6.97 | 20.5 | 0.370 | 0.1007 | 2.4 |
| 51 | 7.52 | 20.2 | 0.250 | 0.0934 | 1.0 |
| 52 | 7.68 | 20.1 | 0.312 | 0.1069 | 1.3 |
| 53 | 8.42 | 19.6 | 0.012 | the rule fails | 0.0 |
| 54 | 8.43 | 19.6 | 0.013 | the rule fails | 0.0 |
| 55 | 11.19 | 17.5 | 0.110 | the rule fails | 0.0 |
| 56 | 11.21 | 17.5 | 0.108 | the rule fails | 0.0 |
| 57 | 24.34 | 7.3 | 0.297 | 3.2058 | 0.0 |
| 58 | 24.37 | 7.3 | 0.341 | 2.9785 | 0.0 |
| 59 | 24.86 | 7.0 | 0.810 | 1.1732 | 0.3 |
| 60 | 24.88 | 7.0 | 0.825 | 1.1499 | 0.3 |

The heat capacity comes to 1.26 MJ/(m³ K), and the last column to 0.301 W/(m K). The mean mode moves at 0.47 km/s and has a width of 0.26 THz, against a mean spacing between branches of 25.44/60 = 0.42 THz. Weighted by the particle conductivity, the median speed is 1.47 km/s, the median lifetime 2.0 ps and the median mean free path 2.9 nm.

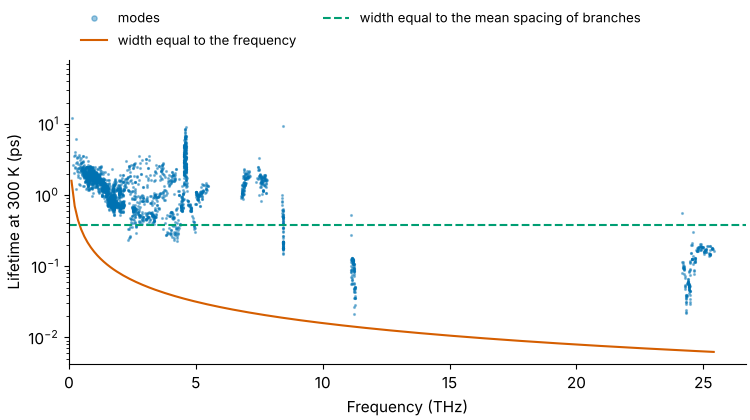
The lifetimes at 300 K of 2,500 modes of S41, picked at random from the mesh's distinct wave vectors. Modes below the dashed line overlap their neighbours, as do some above it where branches crowd. Below the solid line a mode would hardly oscillate, and none of those drawn lies there. The short lifetimes in flat branches from 8.4 THz up are probably artefacts of the rule for isotopes, which fails there.

#### The conductivity

Conductivities are in W/(m K). x, y and z are the Cartesian axes in which the conventional cell's unit vectors are a = (1.000, 0.009, −0.002), b = (0.095, 0.996, 0.000), c = (0.044, 0.099, 0.994).

| T (K) | xx | yy | zz | yz | xz | xy | Mean as particles | Mean between branches | Mean in total | Width ÷ frequency, capped at 100%, mean by heat capacity |
| --- | --- | --- | --- | --- | --- | --- | --- | --- | --- | --- |
| 50 | 1.458 | 2.603 | 0.129 | −0.003 | −0.004 | −0.849 | 1.312 | 0.085 | 1.397 | 1.5% |
| 100 | 0.972 | 1.774 | 0.116 | −0.002 | −0.003 | −0.632 | 0.824 | 0.130 | 0.954 | 2.7% |
| 150 | 0.734 | 1.334 | 0.117 | −0.001 | −0.003 | −0.476 | 0.579 | 0.149 | 0.728 | 3.8% |
| 200 | 0.601 | 1.088 | 0.121 | −0.001 | −0.003 | −0.384 | 0.444 | 0.160 | 0.603 | 5.0% |
| 300 | 0.460 | 0.826 | 0.129 | −0.001 | −0.003 | −0.282 | 0.301 | 0.170 | 0.472 | 7.2% |
| 400 | 0.387 | 0.688 | 0.136 | −0.002 | −0.004 | −0.227 | 0.228 | 0.176 | 0.404 | 9.3% |
| 500 | 0.343 | 0.603 | 0.143 | −0.002 | −0.004 | −0.193 | 0.184 | 0.179 | 0.363 | 11.5% |
| 600 | 0.312 | 0.544 | 0.149 | −0.002 | −0.005 | −0.169 | 0.154 | 0.182 | 0.335 | 13.7% |
| 750 | 0.282 | 0.485 | 0.158 | −0.003 | −0.006 | −0.145 | 0.124 | 0.184 | 0.308 | 17.0% |
| 900 | 0.262 | 0.444 | 0.165 | −0.004 | −0.007 | −0.128 | 0.103 | 0.187 | 0.290 | 20.2% |

At 300 K the principal values are 0.129, 0.307 and 0.979, and the terms between branches give 36% of the mean. From 300 to 600 K the mean goes as T to the power −0.49, where particles with a classical heat capacity would give −1. The value at 50 K hangs on few modes, and is the least sure.

With the heat capacity C, the mean conductivity gives the diffusivity κ/C, which sets how fast a change of temperature spreads, and the effusivity √(κC), which sets how much heat a surface takes up.

| T (K) | κ (W/(m K)) | C (MJ/(m³ K)) | Diffusivity (mm²/s) | Effusivity (W √s/(m² K)) |
| --- | --- | --- | --- | --- |
| 100 | 0.954 | 1.01 | 0.943 | 980 |
| 300 | 0.472 | 1.26 | 0.375 | 770 |
| 600 | 0.335 | 1.33 | 0.252 | 670 |

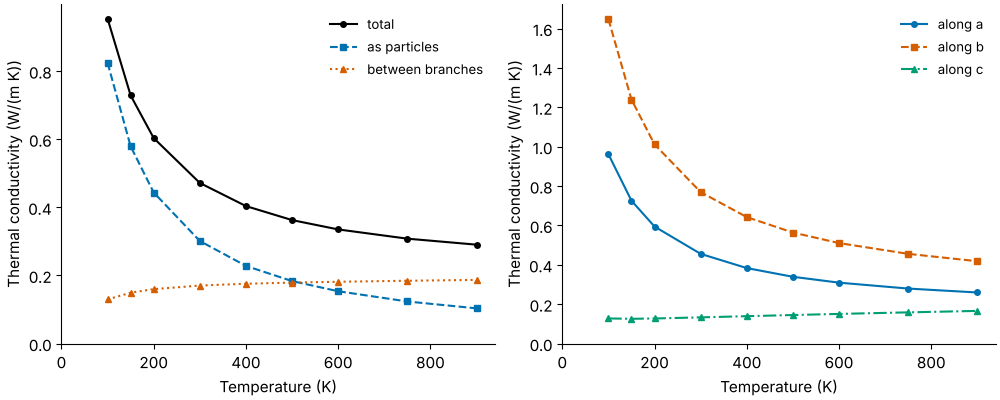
The lattice's thermal conductivity of S41, from the first run (on a mesh, with Lorentzian lines), as the mean over directions with its two parts (left), and in total along the conventional cell's axes (right).

#### Which phonons carry it

| Frequency (THz) | Particle conductivity at 300 K (mW/(m K)) |
| --- | --- |
| 0.00 to 1.27 | 92.9 |
| 1.27 to 2.54 | 81.5 |
| 2.54 to 3.82 | 97.3 |
| 3.82 to 5.09 | 20.6 |
| 5.09 to 6.36 | 3.1 |
| 6.36 to 7.63 | 4.2 |
| 7.63 to 8.91 | 1.0 |
| 8.91 to 10.18 | 0.0 |
| 10.18 to 11.45 | 0.0 |
| 11.45 to 12.72 | 0.0 |
| 12.72 to 14.00 | 0.0 |
| 14.00 to 15.27 | 0.0 |
| 15.27 to 16.54 | 0.0 |
| 16.54 to 17.81 | 0.0 |
| 17.81 to 19.09 | 0.0 |
| 19.09 to 20.36 | 0.0 |
| 20.36 to 21.63 | 0.0 |
| 21.63 to 22.90 | 0.0 |
| 22.90 to 24.18 | 0.0 |
| 24.18 to 25.45 | 0.6 |

| Mean free path up to (nm) | Share of the particle conductivity |
| --- | --- |
| 0.24 | 1.2% |
| 0.48 | 4.9% |
| 0.96 | 16.7% |
| 1.9 | 37.7% |
| 3.9 | 61.2% |
| 7.7 | 84.2% |
| 15 | 97.1% |

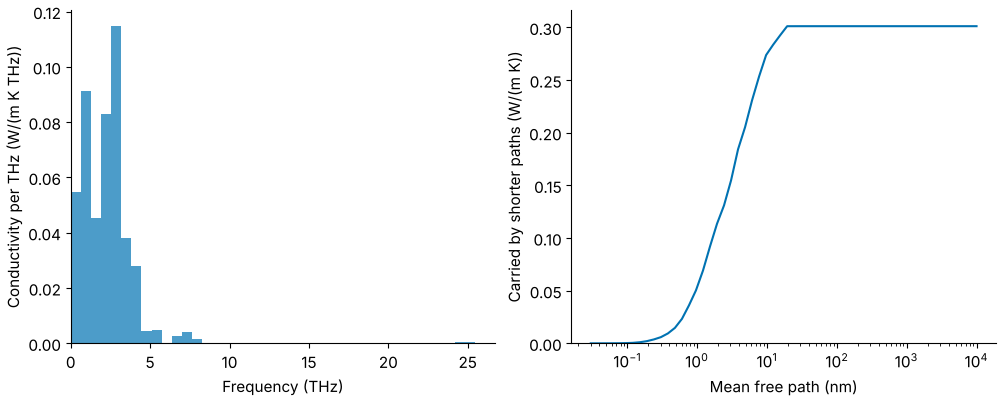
Which phonons of S41 carry the particle part of the conductivity at 300 K, by frequency (left) and accumulated over mean free path (right). Half of it comes from under 2.4 THz, and half from paths shorter than 2.9 nm.

Walls a distance L apart add a rate of about v/L to each mode. This is the mean conductivity with them, taking the terms between branches as unchanged, beside that of an isotopically pure crystal.

| T (K) | Large crystal | L = 10 nm | L = 30 nm | L = 100 nm | L = 1,000 nm | No isotopes |
| --- | --- | --- | --- | --- | --- | --- |
| 100 | 0.954 | 0.567 | 0.739 | 0.865 | 0.943 | unbounded in this theory |
| 300 | 0.472 | 0.395 | 0.438 | 0.460 | 0.470 | unbounded in this theory |
| 600 | 0.335 | 0.312 | 0.326 | 0.332 | 0.335 | unbounded in this theory |

#### Convergence

At 300 K, as means over directions in W/(m K):

| Run | Wave vectors | Range of the constants (Å) | As particles | Between branches | Total |
| --- | --- | --- | --- | --- | --- |
| Main | 420 | 6.73 | 0.301 | 0.170 | 0.472 |
| Coarser mesh | 140 | 6.73 | 0.301 | 0.166 | 0.467 |
| Coarser mesh and shorter range | 140 | 5.52 | 0.312 | 0.163 | 0.476 |

The runs' differences give an error bar on the mean at 300 K. Where the finer mesh gives more, what a mesh misses is taken to go as its spacing.

| Source | Arithmetic | Change (W/(m K)) |
| --- | --- | --- |
| Mesh, carried on to an endless one | (0.472 − 0.467)/(∛(420/140) − 1) | 0.011 |
| Range of the constants | 0.476 − 0.467 | 0.009 |

The root of the sum of their squares is 0.014 W/(m K).

A finite mesh misses the longest sound waves, and relaxation times treat collisions that keep the crystal momentum as if they resisted the flow. Both tend to make the value too low, and leaving out four-phonon scattering and defects makes it too high.

### The polymorph's values

At 300 K the mean is 0.472 ± 0.014 W/(m K). That bar is the mean's alone, and covers the mesh and the range of the third-order constants, but those constants weren't tested against DFT for S41. It doesn't cover the harmonic supercell's size, four-phonon scattering, the shift of frequencies with temperature or defects, which may matter more.

At 300 K S41 conducts 0.456, 0.769 and 0.133 W/(m K) along its conventional axes a, b and c. Half of its particle part comes from mean free paths under 2.9 nm, and grains of 30 nm would bring the mean down to 0.438 W/(m K).

The formula for the coherence counts beating within one layer, chain or molecular unit as flow, even where no force joins that unit to the next. So it can overstate the conductivity across weak bonds, and with it the mean, which the bar doesn't cover. For these phonons DFT's structure of S41 was relaxed afresh in the learned potential, which changed it by 0.4% in volume and up to 0.34 Å in an atom's place. The phonons are those of the result, which can differ from the search's structure too. With the force constants interpolated between the supercell's own wave vectors, S41 has imaginary modes down to 0.10i THz, which are left out of any sum that meets them. At q = (0, 0, 1/2) in the conventional cell's reciprocal axes, interpolation gives 0.10i THz, and a supercell that holds that wave vector gives 0.06i THz. That is too slight to show an instability. The potential has no spins, so magnetic order, its heat capacity and its coupling to the lattice are left out. In S41 45% of the rms force at 300 K isn't harmonic, so its values at that temperature and above are rough. No separate long-range electric term is added to the phonons, so the splitting of longitudinal from transverse optical modes is missing at Γ and rough near it. The values are for a perfect crystal, and assume that the phase survives at each temperature.

The terms between branches here have Lorentzian lines, which overstate the pairs of modes that lie far apart in frequency. A rough test took the modes as damped oscillators instead, with 16 wave vectors, a small supercell and the widths found before. At 300 K it lowers the mean conductivity of S41 by 4%, or 20% in the worst direction. So the values with Lorentzians are probably too high by about that much, which their bars don't cover.

These values are the first run's, whose Lorentzian lines overstate the terms between branches. Those of the later run, with no mesh and with damped oscillators, replace them.

Further known sources of error: the Lorentzian lines, which overstate the terms between branches.

## Powder patterns and thermal motion of polymorph S41

DFT here is VASP in r²SCAN+rVV10.

The phonons here are calculated in the learned interatomic potential that was used for the structure search.

A powder pattern is how a laboratory would recognise the phase. The lines' places follow from the cell by Bragg's law, λ = 2d sin θ, and their strengths from the structure factor F = Σ f·exp(−2π² g·U·g)·exp(2πi g·r), summed over the atoms. Here g is the reciprocal vector of length 1/d, r an atom's place, U its tensor of mean square displacements, and f its scattering strength. For X-rays f starts at the atomic number and falls with sin θ/λ, and for neutrons it's a fixed length, which doesn't grow with the atomic number. Both come from standard tables for neutral, natural atoms. The wavelength is set to λ = 1.5406 Å (copper Kα₁) throughout.

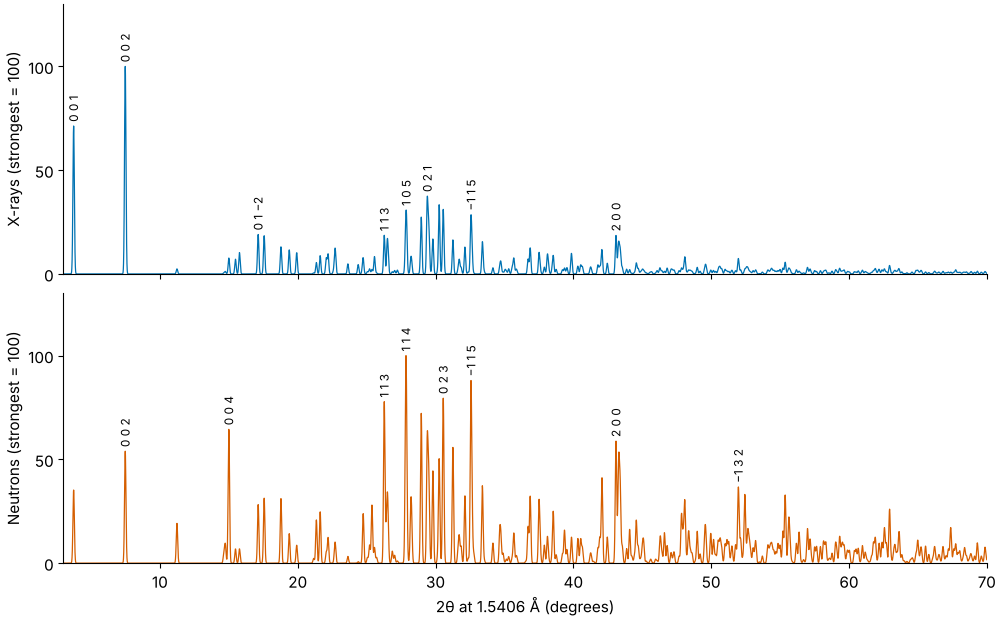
The calculated powder pattern of S41, for X-rays (top) and neutrons (bottom). Lines are given a full width of 0.12°, and some strong peaks are labelled, in the conventional cell of S41, by the reflection that adds the most at their top.

### Polymorph S41

DFT's static cell, in P1, has a = 4.216, b = 6.100 and c = 23.749 Å, with α = 84.0°, β = 87.4° and γ = 84.8°. No thermal expansion could be calculated for it, so that cell is used, and a warm sample's lines would shift.

#### Thermal motion

An atom of mass m has U = Σ E·e·e*/(m·ω²), averaged over the mesh's wave vectors and summed over the branches, where E is a mode's energy with its zero-point part and e the atom's part of its eigenvector. These come from the learned potential's harmonic phonons, on a mesh of 20×14×4. A finite mesh misses a little of the longest waves' motion. At 300 K the distinct sites have the following, in Å², with B = 8π²U for the mean.

| Element and Wyckoff letter | x | y | z | Least U | Middle | Greatest | Mean U | B |
| --- | --- | --- | --- | --- | --- | --- | --- | --- |
| B a | 0.7801 | 0.4349 | 0.7310 | 0.0383 | 0.0407 | 0.0445 | 0.0411 | 3.25 |
| B a | 0.1715 | 0.7286 | 0.2537 | 0.0395 | 0.0409 | 0.0441 | 0.0415 | 3.28 |
| Cu a | 0.4799 | 0.5448 | 0.4928 | 0.0139 | 0.0251 | 0.0475 | 0.0288 | 2.28 |
| Cu a | 0.9824 | 0.0435 | 0.4928 | 0.0137 | 0.0243 | 0.0466 | 0.0282 | 2.23 |
| Br a | 0.0714 | 0.6427 | 0.1822 | 0.0394 | 0.0573 | 0.1008 | 0.0658 | 5.20 |
| Br a | 0.0243 | 0.0097 | 0.2762 | 0.0389 | 0.0738 | 0.1073 | 0.0733 | 5.79 |
| Br a | 0.4220 | 0.5233 | 0.3031 | 0.0406 | 0.0566 | 0.0650 | 0.0540 | 4.27 |
| Br a | 0.5711 | 0.1735 | 0.1368 | 0.0327 | 0.0353 | 0.0931 | 0.0537 | 4.24 |
| Br a | 0.4013 | 0.8831 | 0.4309 | 0.0162 | 0.0248 | 0.0400 | 0.0270 | 2.13 |
| Br a | 0.0508 | 0.2682 | 0.6816 | 0.0399 | 0.0596 | 0.0648 | 0.0547 | 4.32 |
| Br a | 0.6508 | 0.2928 | 0.8026 | 0.0381 | 0.0564 | 0.1040 | 0.0662 | 5.22 |
| Br a | 0.6418 | 0.7335 | 0.7085 | 0.0374 | 0.0742 | 0.1088 | 0.0735 | 5.80 |
| Br a | 0.6086 | 0.0864 | 0.9588 | 0.0341 | 0.0431 | 0.0525 | 0.0432 | 3.41 |
| Br a | 0.0944 | 0.5599 | 0.0259 | 0.0338 | 0.0426 | 0.0530 | 0.0432 | 3.41 |
| Br a | 0.5573 | 0.2033 | 0.5538 | 0.0163 | 0.0240 | 0.0364 | 0.0256 | 2.02 |
| Br a | 0.9018 | 0.3834 | 0.4316 | 0.0165 | 0.0236 | 0.0385 | 0.0262 | 2.07 |
| Br a | 0.0651 | 0.7071 | 0.5550 | 0.0161 | 0.0241 | 0.0433 | 0.0278 | 2.20 |
| Br a | 0.1309 | 0.7868 | 0.8479 | 0.0326 | 0.0355 | 0.0936 | 0.0539 | 4.25 |
| Pb a | 0.6323 | 0.6313 | 0.9238 | 0.0280 | 0.0346 | 0.0488 | 0.0371 | 2.93 |
| Pb a | 0.1041 | 0.0772 | 0.0610 | 0.0279 | 0.0347 | 0.0485 | 0.0370 | 2.92 |

| T (K) | Mean U of B | Mean U of Cu | Mean U of Br | Mean U of Pb |
| --- | --- | --- | --- | --- |
| 0 | 0.0049 | 0.0030 | 0.0037 | 0.0021 |
| 100 | 0.0155 | 0.0100 | 0.0168 | 0.0125 |
| 200 | 0.0283 | 0.0192 | 0.0329 | 0.0248 |
| 300 | 0.0413 | 0.0285 | 0.0492 | 0.0371 |
| 400 | 0.0545 | 0.0379 | 0.0654 | 0.0494 |
| 600 | 0.0811 | 0.0567 | 0.0981 | 0.0741 |
| 900 | 0.1211 | 0.0850 | 0.1470 | 0.1111 |

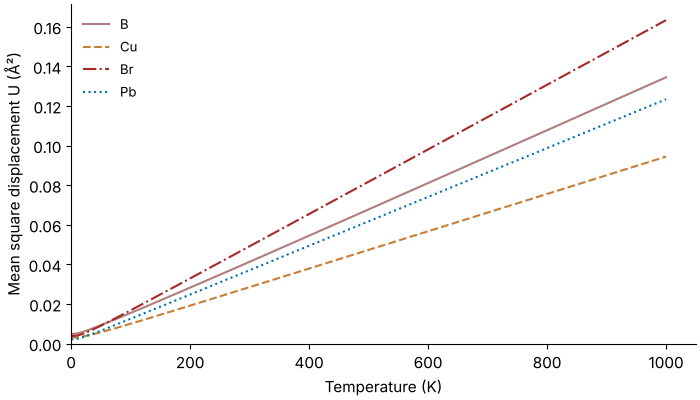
The harmonic mean square displacement along one direction in S41, averaged over directions and over each element's atoms. What remains at 0 K is zero-point motion.

#### The strongest X-ray line, worked through

For 0 0 2, d = 11.8013 Å, so 2θ = 7.48° and sin θ/λ = 0.0424 per Å. Each element's sum is over its atoms in the calculated cell of 20, and holds their phases and thermal factors.

| Element | f (electrons) | Sum, real part | Imaginary part |
| --- | --- | --- | --- |
| B | 4.80 | −1.959 | 0.189 |
| Cu | 28.60 | 1.982 | −0.179 |
| Br | 34.48 | −0.497 | 0.063 |
| Pb | 81.09 | 1.287 | −0.124 |

Adding f times each sum gives |F| = 135.0 electrons. The line's strength is |F|² times the number of equivalent reflections, 2, times the Lorentz and polarisation factor (1 + cos²2θ)/(sin²θ·cos θ) = 466.4. Neutrons have the same form without the factor 1 + cos²2θ.

#### Lines

From 2θ = 3.1° to 70°, 404 distinct reflections reach 1% of the strongest for X-rays or for neutrons. These are the 150 strongest. Reflections that overlap are listed apart.

| h k l | d (Å) | 2θ (°) | Equivalents | X-ray F (electrons) | X-ray strength (strongest = 100) | Neutron F (fm) | Neutron strength (strongest = 100) |
| --- | --- | --- | --- | --- | --- | --- | --- |
| 0 0 1 | 23.6026 | 3.74 | 2 | 56.9 | 71.3 | 5.5 | 45.0 |
| 0 0 2 | 11.8013 | 7.48 | 2 | 135.0 | 100.0 | 13.7 | 68.9 |
| 0 0 3 | 7.8675 | 11.24 | 2 | 31.8 | 2.4 | 12.2 | 24.5 |
| 0 1 1 | 6.0022 | 14.75 | 2 | 28.6 | 1.1 | 10.9 | 11.3 |
| 0 0 4 | 5.9006 | 15.00 | 2 | 75.5 | 7.7 | 29.8 | 82.4 |
| 0 1 −1 | 5.7181 | 15.48 | 2 | 75.0 | 7.1 | 10.0 | 8.7 |
| 0 1 2 | 5.6140 | 15.77 | 2 | 92.1 | 10.3 | 10.3 | 8.8 |
| 0 1 −2 | 5.1721 | 17.13 | 2 | 136.1 | 19.0 | 22.5 | 36.0 |
| 0 1 3 | 5.0449 | 17.57 | 2 | 137.5 | 18.4 | 24.3 | 40.0 |
| 0 0 5 | 4.7205 | 18.78 | 2 | 124.1 | 13.1 | 25.8 | 39.7 |
| 0 1 −3 | 4.5753 | 19.39 | 2 | 120.7 | 11.6 | 18.0 | 18.1 |
| 0 1 4 | 4.4524 | 19.93 | 2 | 116.7 | 10.2 | 14.4 | 11.0 |
| 1 0 1 | 4.1579 | 21.35 | 2 | 92.0 | 5.5 | 24.0 | 26.6 |
| 1 0 −1 | 4.1053 | 21.63 | 2 | 118.0 | 8.8 | 26.4 | 31.6 |
| 0 1 −4 | 4.0242 | 22.07 | 2 | 110.9 | 7.5 | 12.3 | 6.6 |
| 1 0 2 | 4.0006 | 22.20 | 2 | 125.4 | 9.4 | 19.1 | 15.6 |
| 0 1 5 | 3.9167 | 22.68 | 2 | 105.3 | 6.4 | 13.2 | 7.1 |
| 1 0 −2 | 3.9083 | 22.73 | 2 | 115.6 | 7.6 | 13.5 | 7.5 |
| 1 1 0 | 3.5942 | 24.75 | 2 | 121.0 | 7.0 | 29.6 | 30.4 |
| 1 1 2 | 3.5296 | 25.21 | 2 | 73.2 | 2.5 | 18.1 | 11.1 |
| 1 1 −1 | 3.5058 | 25.39 | 2 | 69.1 | 2.2 | 32.8 | 35.7 |
| 1 0 4 | 3.4809 | 25.57 | 2 | 136.9 | 8.4 | 17.2 | 9.6 |
| 1 1 3 | 3.3886 | 26.28 | 2 | 210.1 | 18.6 | 56.4 | 98.9 |
| 0 0 7 | 3.3718 | 26.41 | 2 | 36.4 | 0.6 | 21.7 | 14.5 |
| 1 0 −4 | 3.3614 | 26.49 | 2 | 178.8 | 13.2 | 31.8 | 30.9 |
| 1 1 −2 | 3.3537 | 26.56 | 2 | 127.4 | 6.7 | 24.5 | 18.2 |
| 1 −1 0 | 3.3162 | 26.86 | 2 | 51.4 | 1.1 | 15.7 | 7.4 |
| 1 1 4 | 3.2027 | 27.83 | 2 | 220.2 | 18.1 | 57.8 | 93.1 |
| 1 0 5 | 3.1954 | 27.90 | 2 | 230.1 | 19.6 | 47.0 | 61.3 |
| 1 1 −3 | 3.1616 | 28.20 | 2 | 127.6 | 5.9 | 32.5 | 28.6 |
| 0 1 −6 | 3.1547 | 28.27 | 2 | 109.2 | 4.3 | 27.2 | 20.0 |
| −1 1 3 | 3.0848 | 28.92 | 2 | 98.7 | 3.3 | 18.9 | 9.2 |
| 1 0 −5 | 3.0802 | 28.96 | 2 | 240.4 | 19.8 | 49.4 | 62.9 |
| 0 1 7 | 3.0796 | 28.97 | 2 | 124.4 | 5.3 | 30.0 | 23.1 |
| 0 2 1 | 3.0363 | 29.39 | 2 | 314.0 | 32.7 | 52.2 | 68.4 |
| 1 −1 3 | 3.0277 | 29.48 | 2 | 209.8 | 14.5 | 39.1 | 38.1 |
| 0 2 0 | 3.0220 | 29.54 | 2 | 193.7 | 12.3 | 32.5 | 26.3 |
| 1 1 5 | 2.9949 | 29.81 | 2 | 223.7 | 16.1 | 47.8 | 55.9 |
| 1 1 −4 | 2.9518 | 30.25 | 2 | 187.5 | 11.0 | 34.1 | 27.7 |
| 0 0 8 | 2.9503 | 30.27 | 2 | 268.8 | 22.5 | 39.3 | 36.7 |
| 1 0 6 | 2.9243 | 30.55 | 2 | 201.0 | 12.4 | 38.6 | 34.8 |
| −1 1 4 | 2.9237 | 30.55 | 2 | 177.6 | 9.6 | 37.4 | 32.6 |
| 0 2 3 | 2.9213 | 30.58 | 2 | 183.6 | 10.3 | 40.4 | 38.0 |
| 0 2 −2 | 2.8591 | 31.26 | 2 | 232.2 | 15.7 | 55.6 | 69.0 |
| 0 1 −7 | 2.8259 | 31.64 | 2 | 83.5 | 2.0 | 18.9 | 7.8 |
| 1 0 −6 | 2.8184 | 31.72 | 2 | 152.2 | 6.5 | 26.4 | 15.1 |
| 0 2 4 | 2.8070 | 31.86 | 2 | 105.3 | 3.1 | 21.5 | 10.0 |
| 1 1 6 | 2.7834 | 32.13 | 2 | 217.3 | 12.9 | 44.2 | 41.5 |
| −1 1 5 | 2.7475 | 32.56 | 2 | 302.5 | 24.4 | 69.5 | 100.0 |
| 1 1 −5 | 2.7412 | 32.64 | 2 | 203.4 | 11.0 | 40.7 | 34.2 |
| 1 −1 5 | 2.6808 | 33.40 | 2 | 237.7 | 14.3 | 48.2 | 45.8 |
| 0 0 9 | 2.6225 | 34.16 | 2 | 111.3 | 3.0 | 25.5 | 12.4 |
| 0 2 −4 | 2.5860 | 34.66 | 2 | 112.6 | 3.0 | 31.4 | 18.1 |
| 1 1 7 | 2.5798 | 34.75 | 2 | 141.8 | 4.7 | 27.3 | 13.6 |
| 1 2 −1 | 2.5146 | 35.68 | 2 | 130.9 | 3.7 | 22.8 | 9.1 |
| 1 2 3 | 2.5141 | 35.68 | 2 | 131.6 | 3.8 | 23.1 | 9.3 |
| 1 2 −2 | 2.4463 | 36.71 | 2 | 133.0 | 3.6 | 26.2 | 11.4 |
| 1 2 4 | 2.4455 | 36.72 | 2 | 131.2 | 3.5 | 25.8 | 11.0 |
| 0 2 −5 | 2.4360 | 36.87 | 2 | 247.9 | 12.5 | 49.9 | 41.0 |
| −1 1 7 | 2.3958 | 37.51 | 2 | 225.8 | 10.0 | 48.5 | 37.5 |
| 1 1 8 | 2.3903 | 37.60 | 2 | 97.6 | 1.9 | 22.1 | 7.7 |
| 0 2 7 | 2.3724 | 37.89 | 2 | 129.5 | 3.2 | 25.7 | 10.4 |
| 1 −1 7 | 2.3341 | 38.54 | 2 | 182.8 | 6.2 | 41.8 | 26.6 |
| 0 2 −6 | 2.2876 | 39.35 | 2 | 67.8 | 0.8 | 30.6 | 13.7 |
| 0 1 10 | 2.2777 | 39.53 | 2 | 132.5 | 3.1 | 24.0 | 8.4 |
| 1 2 −4 | 2.2600 | 39.86 | 2 | 165.7 | 4.7 | 23.8 | 8.1 |
| 1 2 6 | 2.2590 | 39.87 | 2 | 164.1 | 4.6 | 23.5 | 7.9 |
| −1 2 4 | 2.2349 | 40.32 | 2 | 147.1 | 3.6 | 30.9 | 13.4 |
| 1 −2 3 | 2.2238 | 40.53 | 2 | 156.5 | 4.0 | 31.4 | 13.7 |
| 1 1 9 | 2.2174 | 40.65 | 2 | 143.7 | 3.4 | 25.9 | 9.3 |
| −1 2 5 | 2.1602 | 41.78 | 2 | 166.5 | 4.3 | 26.2 | 9.0 |
| 1 2 −5 | 2.1541 | 41.91 | 2 | 107.7 | 1.8 | 24.2 | 7.7 |
| 1 2 7 | 2.1530 | 41.93 | 2 | 108.4 | 1.8 | 24.6 | 7.9 |
| 1 −2 4 | 2.1474 | 42.04 | 2 | 162.5 | 4.0 | 26.0 | 8.8 |
| 0 2 −7 | 2.1455 | 42.08 | 2 | 234.0 | 8.3 | 58.8 | 44.9 |
| 0 1 −10 | 2.1271 | 42.46 | 2 | 186.2 | 5.2 | 35.5 | 16.1 |
| 2 0 0 | 2.0981 | 43.08 | 2 | 275.4 | 10.9 | 59.6 | 44.3 |
| 2 0 1 | 2.0967 | 43.11 | 2 | 241.8 | 8.4 | 52.2 | 33.9 |
| 1 0 10 | 2.0904 | 43.24 | 2 | 156.6 | 3.5 | 31.4 | 12.2 |
| 0 1 11 | 2.0895 | 43.26 | 2 | 183.7 | 4.8 | 34.3 | 14.5 |
| 0 2 9 | 2.0876 | 43.31 | 2 | 245.7 | 8.6 | 59.7 | 43.9 |
| −1 1 9 | 2.0837 | 43.39 | 2 | 187.4 | 5.0 | 40.0 | 19.7 |
| 2 0 −1 | 2.0830 | 43.41 | 2 | 201.6 | 5.7 | 43.9 | 23.7 |
| −1 2 6 | 2.0763 | 43.55 | 2 | 131.8 | 2.4 | 27.6 | 9.3 |
| 1 −2 5 | 2.0624 | 43.86 | 2 | 123.9 | 2.1 | 26.3 | 8.3 |
| 2 0 −2 | 2.0526 | 44.08 | 2 | 123.5 | 2.1 | 41.6 | 20.7 |
| 1 1 −9 | 2.0318 | 44.56 | 2 | 64.9 | 0.6 | 25.7 | 7.7 |
| 1 −1 9 | 2.0314 | 44.57 | 2 | 172.4 | 4.0 | 34.7 | 14.1 |
| 1 0 −10 | 2.0254 | 44.71 | 2 | 139.5 | 2.6 | 29.2 | 10.0 |
| 0 2 −8 | 2.0121 | 45.02 | 2 | 117.6 | 1.8 | 27.2 | 8.5 |
| 2 0 −3 | 2.0088 | 45.10 | 2 | 84.9 | 0.9 | 31.8 | 11.6 |
| 0 2 10 | 1.9584 | 46.32 | 2 | 88.5 | 1.0 | 33.3 | 12.2 |
| −1 1 10 | 1.9471 | 46.61 | 2 | 100.4 | 1.2 | 41.5 | 18.7 |
| 1 −1 10 | 1.8997 | 47.84 | 2 | 155.8 | 2.8 | 52.8 | 29.0 |
| 1 1 −10 | 1.8949 | 47.97 | 2 | 115.1 | 1.5 | 36.6 | 13.9 |
| 1 3 1 | 1.8908 | 48.08 | 2 | 213.6 | 5.1 | 50.0 | 25.7 |
| 1 3 0 | 1.8801 | 48.37 | 2 | 100.0 | 1.1 | 39.7 | 16.1 |
| 1 3 −1 | 1.8580 | 48.99 | 2 | 171.9 | 3.2 | 44.2 | 19.6 |
| 0 2 11 | 1.8392 | 49.52 | 2 | 129.5 | 1.8 | 33.4 | 10.9 |
| 1 2 −8 | 1.8373 | 49.58 | 2 | 94.6 | 0.9 | 27.4 | 7.4 |
| 1 2 10 | 1.8363 | 49.60 | 2 | 98.5 | 1.0 | 28.4 | 7.9 |
| 2 0 −6 | 1.8234 | 49.98 | 2 | 118.9 | 1.5 | 36.3 | 12.7 |
| 0 1 −12 | 1.8172 | 50.16 | 2 | 124.2 | 1.6 | 29.5 | 8.4 |
| 1 0 12 | 1.8068 | 50.47 | 2 | 62.9 | 0.4 | 29.6 | 8.3 |
| 2 2 1 | 1.8045 | 50.54 | 2 | 155.1 | 2.4 | 30.2 | 8.6 |
| 2 2 2 | 1.8013 | 50.63 | 2 | 170.3 | 2.9 | 30.5 | 8.8 |
| 2 2 0 | 1.7971 | 50.76 | 2 | 147.4 | 2.2 | 29.4 | 8.1 |
| 0 1 13 | 1.7892 | 51.00 | 2 | 127.5 | 1.6 | 30.7 | 8.8 |
| 1 3 −3 | 1.7846 | 51.14 | 2 | 114.8 | 1.3 | 38.0 | 13.4 |
| 1 −1 11 | 1.7804 | 51.27 | 2 | 92.7 | 0.8 | 35.8 | 11.9 |
| 1 1 −11 | 1.7723 | 51.52 | 2 | 117.2 | 1.3 | 29.4 | 7.9 |
| 2 2 4 | 1.7648 | 51.76 | 2 | 118.4 | 1.3 | 31.6 | 9.1 |
| 1 −3 0 | 1.7583 | 51.96 | 2 | 190.1 | 3.4 | 45.2 | 18.5 |
| −1 3 2 | 1.7578 | 51.98 | 2 | 200.2 | 3.8 | 47.8 | 20.7 |
| 2 2 −2 | 1.7529 | 52.14 | 2 | 125.8 | 1.5 | 35.5 | 11.3 |
| 1 −3 1 | 1.7441 | 52.42 | 2 | 97.7 | 0.9 | 45.4 | 18.4 |
| −1 3 3 | 1.7431 | 52.45 | 2 | 128.3 | 1.5 | 53.4 | 25.5 |
| 1 3 −4 | 1.7367 | 52.66 | 2 | 160.9 | 2.4 | 44.2 | 17.3 |
| 1 3 7 | 1.7253 | 53.04 | 2 | 129.2 | 1.5 | 29.6 | 7.7 |
| −1 3 4 | 1.7195 | 53.23 | 2 | 99.4 | 0.9 | 28.9 | 7.3 |
| 2 2 6 | 1.6943 | 54.08 | 2 | 115.9 | 1.2 | 29.0 | 7.2 |
| 0 0 14 | 1.6859 | 54.38 | 2 | 155.4 | 2.0 | 32.0 | 8.6 |
| 1 −1 12 | 1.6727 | 54.84 | 2 | 131.1 | 1.4 | 32.0 | 8.5 |
| 1 1 −12 | 1.6625 | 55.21 | 2 | 184.8 | 2.8 | 48.7 | 19.5 |
| 2 −2 0 | 1.6581 | 55.36 | 2 | 232.0 | 4.4 | 65.7 | 35.3 |
| 2 −2 1 | 1.6510 | 55.62 | 2 | 128.7 | 1.3 | 41.2 | 13.8 |
| 2 2 7 | 1.6499 | 55.66 | 2 | 81.0 | 0.5 | 34.7 | 9.8 |
| 2 −2 2 | 1.6361 | 56.17 | 2 | 139.2 | 1.5 | 34.7 | 9.6 |
| 0 2 13 | 1.6306 | 56.38 | 2 | 90.9 | 0.6 | 36.9 | 10.8 |
| 0 3 10 | 1.6148 | 56.98 | 2 | 134.6 | 1.4 | 37.2 | 10.8 |
| 2 2 8 | 1.6013 | 57.51 | 2 | 146.2 | 1.6 | 35.7 | 9.8 |
| 2 0 10 | 1.5977 | 57.65 | 2 | 111.1 | 0.9 | 35.7 | 9.8 |
| 0 3 −8 | 1.5907 | 57.93 | 2 | 146.6 | 1.6 | 36.6 | 10.2 |
| 2 −2 4 | 1.5855 | 58.13 | 2 | 87.9 | 0.6 | 34.7 | 9.1 |
| 2 2 −6 | 1.5808 | 58.32 | 2 | 148.1 | 1.6 | 39.3 | 11.6 |
| 1 1 −13 | 1.5639 | 59.02 | 2 | 121.3 | 1.0 | 34.5 | 8.8 |
| 2 −2 5 | 1.5518 | 59.52 | 2 | 124.2 | 1.1 | 37.2 | 10.1 |
| 0 3 11 | 1.5487 | 59.66 | 2 | 153.5 | 1.6 | 35.4 | 9.1 |
| 2 1 11 | 1.5316 | 60.39 | 2 | 125.3 | 1.0 | 32.2 | 7.4 |
| 0 3 −9 | 1.5251 | 60.67 | 2 | 148.0 | 1.4 | 35.4 | 8.9 |
| 0 4 4 | 1.5006 | 61.77 | 2 | 154.0 | 1.5 | 41.8 | 12.1 |
| 2 2 10 | 1.4975 | 61.92 | 2 | 164.1 | 1.7 | 41.1 | 11.6 |
| 0 4 5 | 1.4831 | 62.58 | 2 | 149.4 | 1.4 | 47.2 | 15.1 |
| 0 4 −2 | 1.4801 | 62.72 | 2 | 104.3 | 0.7 | 32.8 | 7.3 |
| 2 2 −8 | 1.4759 | 62.92 | 2 | 172.1 | 1.8 | 43.4 | 12.7 |
| 1 1 −14 | 1.4753 | 62.95 | 2 | 128.8 | 1.0 | 37.0 | 9.2 |
| 0 0 16 | 1.4752 | 62.96 | 2 | 155.7 | 1.5 | 43.8 | 12.9 |
| 0 4 6 | 1.4607 | 63.66 | 2 | 128.0 | 1.0 | 44.0 | 12.8 |
| 0 4 7 | 1.4339 | 64.99 | 2 | 136.5 | 1.1 | 42.7 | 11.7 |
| 0 0 17 | 1.3884 | 67.40 | 2 | 101.5 | 0.5 | 45.5 | 12.6 |

### Limits

As a test, six supercells were drawn from the harmonic phonons' own distribution of displacements, with zero-point motion. This is the rms force that the harmonic constants miss in them, as a share of the whole, at the first of 100, 300 and 600 K where it passes 40%. The test's supercell is smaller than the phonons', and has harmonic constants of its own. A large share need not shift an element's mean frequency much.

| T (K) | All atoms of S41 | B | Cu | Br | Pb |
| --- | --- | --- | --- | --- | --- |
| 300 | 45% | 31% | 29% | 52% | 39% |

Texture, absorption, anomalous scattering and diffuse scattering are left out. The peaks' angles have no error bar, since the learned potential's relaxed structure is too far from DFT's for their lines to be compared. No thermal expansion could be calculated for S41, so its cell is the static one, and a warm sample's lines would shift. The neutron pattern is the nuclei's alone, with no magnetic lines. Neutrons are strongly absorbed by natural B, and that absorption is left out. For these phonons DFT's structure of S41 was relaxed afresh in the learned potential, which changed it by 0.4% in volume and up to 0.34 Å in an atom's place. Only the thermal motion and expansion come from the result, which can differ from the search's structure too. With the force constants interpolated between the supercell's own wave vectors, S41 has imaginary modes down to 0.10i THz, which are left out of any sum that meets them. At q = (0, 0, 1/2) in the conventional cell's reciprocal axes, interpolation gives 0.10i THz, and a supercell that holds that wave vector gives 0.06i THz. That is too slight to show an instability. In S41 45% of the rms force at 300 K isn't harmonic, so its values at that temperature and above are rough. No separate long-range electric term is added to the phonons, so the splitting of longitudinal from transverse optical modes is missing at Γ and rough near it.

## Local structure and the atoms' vibrations of polymorph S41

The phonons here are calculated in the learned interatomic potential that was used for the structure search.

Total scattering and X-ray absorption fine structure see distances between atoms, blurred by vibration. Neighbours tend to move together, so the blur is less than their separate motions would give. For two atoms joined by the unit vector d, the mean square relative displacement is σ² = d·U₁·d + d·U₂·d − 2⟨(d·u₁)(d·u₂)⟩, where U is an atom's own mean square displacement and the last term is summed over all the phonons with their phases.

### Polymorph S41

The phonons are the learned potential's, from a supercell of 1440 atoms and a mesh of 20×14×4 wave vectors. Distances are those of its static structure, with no thermal expansion.

#### Near contacts

Each row is a set of contacts that symmetry makes equal, in the first shell of its two elements. Two elements are listed if their shortest distance is within 1.25 times the larger of their nearest-neighbour distances. A shell ends at the widest gap in their distances that begins within 1.35 times the shortest. σ² is in Å². The last column is the share of the two atoms' separate motion at 300 K that their moving together removes.

| Pair | Length (Å) | In the primitive cell | σ² at 20 K | σ² at 100 K | σ² at 200 K | σ² at 300 K | σ² at 450 K | σ² at 600 K | Correlation |
| --- | --- | --- | --- | --- | --- | --- | --- | --- | --- |
| B–Br | 1.890 | 1 | 0.0023 | 0.0023 | 0.0024 | 0.0026 | 0.0030 | 0.0035 | 97% |
| B–Br | 1.890 | 1 | 0.0023 | 0.0023 | 0.0024 | 0.0026 | 0.0030 | 0.0035 | 97% |
| B–Br | 1.896 | 1 | 0.0023 | 0.0024 | 0.0025 | 0.0026 | 0.0031 | 0.0036 | 97% |
| B–Br | 1.896 | 1 | 0.0023 | 0.0024 | 0.0025 | 0.0026 | 0.0031 | 0.0036 | 97% |
| B–Br | 1.898 | 1 | 0.0024 | 0.0024 | 0.0025 | 0.0026 | 0.0031 | 0.0036 | 97% |
| B–Br | 1.898 | 1 | 0.0024 | 0.0024 | 0.0025 | 0.0026 | 0.0031 | 0.0036 | 97% |
| Cu–Br | 2.398 | 1 | 0.0022 | 0.0025 | 0.0037 | 0.0051 | 0.0073 | 0.0096 | 87% |
| Cu–Br | 2.402 | 1 | 0.0022 | 0.0026 | 0.0038 | 0.0052 | 0.0075 | 0.0098 | 87% |
| Cu–Br | 2.404 | 1 | 0.0022 | 0.0026 | 0.0038 | 0.0053 | 0.0076 | 0.0100 | 87% |
| Cu–Br | 2.407 | 1 | 0.0023 | 0.0026 | 0.0039 | 0.0054 | 0.0077 | 0.0102 | 87% |
| Cu–Br | 2.427 | 1 | 0.0024 | 0.0028 | 0.0043 | 0.0059 | 0.0086 | 0.0113 | 85% |
| Cu–Br | 2.428 | 1 | 0.0024 | 0.0029 | 0.0043 | 0.0059 | 0.0086 | 0.0113 | 86% |
| Cu–Br | 2.431 | 1 | 0.0024 | 0.0029 | 0.0043 | 0.0061 | 0.0088 | 0.0116 | 85% |
| Cu–Br | 2.431 | 1 | 0.0024 | 0.0029 | 0.0043 | 0.0060 | 0.0088 | 0.0115 | 85% |
| Cu–Br | 3.128 | 1 | 0.0084 | 0.0216 | 0.0415 | 0.0617 | 0.0923 | 0.1229 | 25% |
| Cu–Br | 3.141 | 1 | 0.0086 | 0.0224 | 0.0430 | 0.0641 | 0.0958 | 0.1276 | 24% |
| Cu–Br | 3.163 | 1 | 0.0090 | 0.0238 | 0.0459 | 0.0685 | 0.1024 | 0.1363 | 20% |
| Cu–Br | 3.174 | 1 | 0.0091 | 0.0246 | 0.0476 | 0.0709 | 0.1060 | 0.1412 | 20% |
| Pb–Br | 2.825 | 1 | 0.0023 | 0.0036 | 0.0062 | 0.0090 | 0.0133 | 0.0177 | 90% |
| Pb–Br | 2.825 | 1 | 0.0023 | 0.0036 | 0.0062 | 0.0090 | 0.0134 | 0.0177 | 90% |
| Pb–Br | 2.836 | 1 | 0.0024 | 0.0037 | 0.0064 | 0.0092 | 0.0137 | 0.0181 | 86% |
| Pb–Br | 2.837 | 1 | 0.0024 | 0.0037 | 0.0064 | 0.0093 | 0.0137 | 0.0182 | 86% |
| Pb–Br | 2.967 | 1 | 0.0032 | 0.0063 | 0.0116 | 0.0171 | 0.0254 | 0.0338 | 77% |
| Pb–Br | 2.970 | 1 | 0.0032 | 0.0064 | 0.0118 | 0.0173 | 0.0258 | 0.0343 | 77% |
| Pb–Br | 3.190 | 1 | 0.0038 | 0.0078 | 0.0145 | 0.0215 | 0.0321 | 0.0427 | 70% |
| Pb–Br | 3.191 | 1 | 0.0038 | 0.0078 | 0.0146 | 0.0216 | 0.0321 | 0.0428 | 70% |
| Pb–Br | 3.192 | 1 | 0.0042 | 0.0100 | 0.0191 | 0.0283 | 0.0423 | 0.0563 | 63% |
| Pb–Br | 3.195 | 1 | 0.0041 | 0.0100 | 0.0190 | 0.0282 | 0.0421 | 0.0561 | 63% |
| Pb–Br | 3.275 | 1 | 0.0044 | 0.0100 | 0.0190 | 0.0282 | 0.0420 | 0.0560 | 71% |
| Pb–Br | 3.275 | 1 | 0.0044 | 0.0100 | 0.0190 | 0.0282 | 0.0420 | 0.0560 | 71% |

Where a shell is narrow, a measurement sees its thermal σ² and the static variance of its lengths added together. By kind, and split at any gap of over 0.2 Å, these are:

| Pair | Contacts in the primitive cell | Mean length (Å) | Static variance (Å²) | Thermal σ² at 20 K (Å²) | At 300 K | Range of lengths (Å) | Range of σ² at 300 K |
| --- | --- | --- | --- | --- | --- | --- | --- |
| B–Br | 6 | 1.895 | 0.0000 | 0.0023 | 0.0026 | 1.890 to 1.898 | 0.0026 to 0.0026 |
| Cu–Br from 2.40 Å | 8 | 2.416 | 0.0002 | 0.0023 | 0.0056 | 2.398 to 2.431 | 0.0051 to 0.0061 |
| Cu–Br from 3.13 Å | 4 | 3.151 | 0.0003 | 0.0088 | 0.0663 | 3.128 to 3.174 | 0.0617 to 0.0709 |
| Pb–Br from 2.83 Å | 6 | 2.877 | 0.0042 | 0.0026 | 0.0118 | 2.825 to 2.970 | 0.0090 to 0.0173 |
| Pb–Br from 3.19 Å | 6 | 3.220 | 0.0015 | 0.0041 | 0.0260 | 3.190 to 3.275 | 0.0215 to 0.0283 |

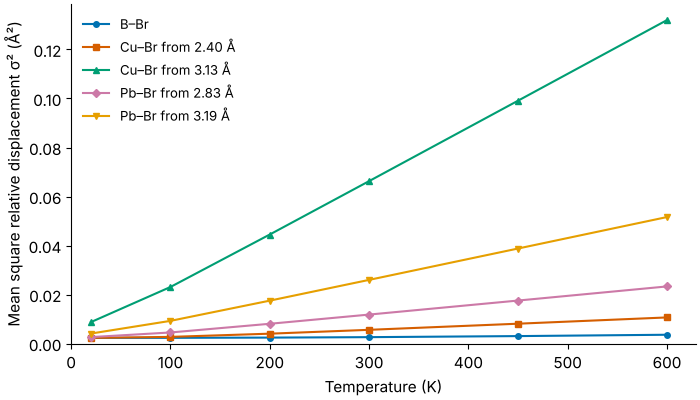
The mean σ² of each kind of near contact in S41. A stiff bond has a small value that rises slowly.

#### Pair distribution

Every pair within 13.5 Å adds a Gaussian of variance σ² at its distance. With ρᵢⱼ(r) the pairs of two elements per Å and per atom, each counted from both of its atoms, ρ the atoms per Å³ and w an element's weight, G(r) = Σ wᵢ·wⱼ·ρᵢⱼ(r)/(⟨w⟩²·r) − 4πr·ρ. Here ρ = 1/30.344. For X-rays w is taken as the atomic number, and for neutrons it is the natural element's scattering length in pymatgen's table. At 300 K, in 1/Å²:

| r (Å) | X-rays | neutrons |
| --- | --- | --- |
| 1.20 | −0.50 | −0.50 |
| 1.30 | −0.54 | −0.54 |
| 1.40 | −0.58 | −0.58 |
| 1.50 | −0.62 | −0.62 |
| 1.60 | −0.66 | −0.66 |
| 1.70 | −0.70 | −0.70 |
| 1.80 | −0.68 | −0.40 |
| 1.90 | −0.46 | 1.01 |
| 2.00 | −0.79 | −0.62 |
| 2.10 | −0.87 | −0.87 |
| 2.20 | −0.89 | −0.88 |
| 2.30 | −0.51 | −0.34 |
| 2.40 | 0.35 | 0.85 |
| 2.50 | −0.32 | −0.06 |
| 2.60 | −0.90 | −0.90 |
| 2.70 | −0.47 | −0.70 |
| 2.80 | 0.41 | −0.18 |
| 2.90 | 0.45 | −0.14 |
| 3.00 | 0.03 | −0.37 |
| 3.10 | 0.03 | −0.34 |
| 3.20 | 0.59 | 0.22 |
| 3.30 | 1.04 | 0.79 |
| 3.40 | 0.35 | 0.31 |
| 3.50 | 0.06 | 0.21 |
| 3.60 | −0.01 | 0.16 |
| 3.70 | 0.11 | 0.25 |
| 3.80 | 0.39 | 0.52 |
| 3.90 | 0.67 | 0.75 |
| 4.00 | 0.87 | 0.83 |
| 4.10 | 0.92 | 0.78 |
| 4.20 | 0.75 | 0.62 |
| 4.30 | 0.46 | 0.40 |
| 4.40 | 0.23 | 0.21 |
| 4.50 | 0.14 | 0.06 |
| 4.60 | 0.13 | −0.06 |
| 4.70 | 0.18 | −0.09 |
| 4.80 | 0.19 | −0.09 |
| 4.90 | −0.07 | −0.30 |
| 5.00 | −0.46 | −0.60 |
| 5.10 | −0.75 | −0.77 |
| 5.20 | −0.90 | −0.82 |
| 5.30 | −0.89 | −0.71 |
| 5.40 | −0.69 | −0.41 |
| 5.50 | −0.53 | −0.21 |
| 5.60 | −0.61 | −0.37 |
| 5.70 | −0.71 | −0.60 |
| 5.80 | −0.57 | −0.56 |
| 5.90 | −0.20 | −0.28 |
| 6.00 | 0.17 | 0.03 |
| 6.10 | 0.28 | 0.13 |
| 6.20 | 0.15 | 0.04 |
| 6.30 | 0.05 | −0.03 |
| 6.40 | 0.18 | 0.08 |
| 6.50 | 0.50 | 0.32 |
| 6.60 | 0.84 | 0.59 |
| 6.70 | 1.08 | 0.80 |
| 6.80 | 1.22 | 0.95 |
| 6.90 | 1.27 | 1.06 |
| 7.00 | 1.15 | 1.01 |
| 7.10 | 0.85 | 0.76 |
| 7.20 | 0.50 | 0.46 |
| 7.30 | 0.20 | 0.22 |
| 7.40 | −0.04 | 0.02 |
| 7.50 | −0.19 | −0.11 |
| 7.60 | −0.24 | −0.14 |
| 7.70 | −0.27 | −0.13 |
| 7.80 | −0.38 | −0.18 |
| 7.90 | −0.56 | −0.28 |
| 8.00 | −0.72 | −0.37 |

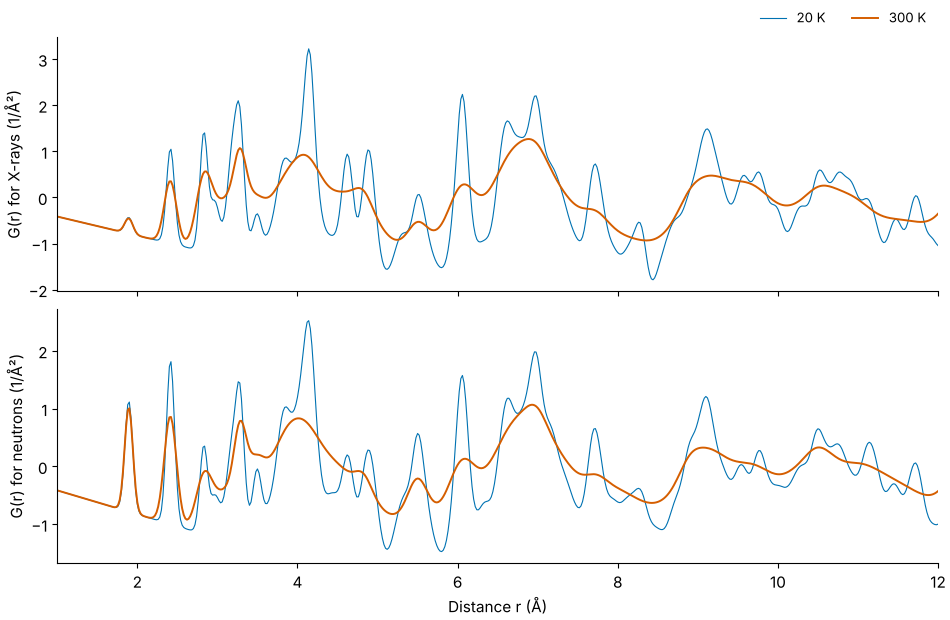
The reduced pair distribution function of S41 at 20 and 300 K, weighted for X-rays and for neutrons. The peaks' widths come from harmonic vibration alone, with no instrument's blur.

#### Kinetic energies and isotopes

An atom's kinetic energy K is half of its share of every mode's energy, and its mean force constant is its mass times its mean square angular frequency. K exceeds the classical 3kT/2 by an amount that, when hot, goes as the force constant over the mass, so among one element's sites the stiffest draws the heavy isotopes most. Modes too soft to count elsewhere are given their classical energy here. For a nominal isotope one unit heavier than the element's mean mass m, whether or not it has one, ln β = (K/kT − 3/2)/(m + 1), to first order in the mass. For the first site below at 300 K that is (67.111/25.852 − 1.5)/(10.81 + 1) = 92.80×10⁻³. Between two phases at equilibrium the difference of their 1000 ln β is the vibrational part of the fractionation, per thousand. In the heaviest elements the nucleus's size matters more.

| Element | Atoms | Nearest neighbour (Å) | K at 20 K (meV) | K at 300 K | K at 600 K | Force constant (N/m) | 1000 ln β at 300 K | At 600 K |
| --- | --- | --- | --- | --- | --- | --- | --- | --- |
| B | 1 | 1.890 | 58.813 | 67.111 | 93.809 | 295 | 92.80 | 26.62 |
| B | 1 | 1.890 | 58.823 | 67.114 | 93.809 | 295 | 92.81 | 26.62 |
| Cu | 1 | 2.404 | 14.065 | 40.970 | 78.668 | 113 | 1.31 | 0.33 |
| Cu | 1 | 2.398 | 14.151 | 41.002 | 78.685 | 114 | 1.33 | 0.34 |
| Br | 1 | 1.896 | 10.064 | 40.546 | 78.500 | 123 | 0.85 | 0.23 |
| Br | 1 | 1.890 | 9.767 | 40.539 | 78.500 | 123 | 0.84 | 0.23 |
| Br | 1 | 1.898 | 10.226 | 40.553 | 78.503 | 123 | 0.85 | 0.23 |
| Br | 1 | 2.825 | 8.799 | 39.590 | 77.964 | 52 | 0.39 | 0.10 |
| Br | 1 | 2.404 | 10.660 | 40.006 | 78.176 | 79 | 0.59 | 0.15 |
| Br | 1 | 1.898 | 10.214 | 40.553 | 78.503 | 123 | 0.85 | 0.23 |
| Br | 1 | 1.896 | 10.068 | 40.547 | 78.501 | 123 | 0.85 | 0.23 |
| Br | 1 | 1.890 | 9.761 | 40.538 | 78.500 | 123 | 0.84 | 0.23 |
| Br | 1 | 2.970 | 7.704 | 39.338 | 77.837 | 36 | 0.27 | 0.07 |
| Br | 1 | 2.967 | 7.712 | 39.339 | 77.838 | 36 | 0.27 | 0.07 |
| Br | 1 | 2.407 | 10.867 | 40.034 | 78.190 | 81 | 0.60 | 0.15 |
| Br | 1 | 2.402 | 10.857 | 40.040 | 78.193 | 81 | 0.60 | 0.15 |
| Br | 1 | 2.398 | 10.713 | 40.027 | 78.186 | 80 | 0.60 | 0.15 |
| Br | 1 | 2.825 | 8.792 | 39.588 | 77.963 | 52 | 0.39 | 0.10 |
| Pb | 1 | 2.825 | 6.199 | 39.191 | 77.764 | 68 | 0.08 | 0.02 |
| Pb | 1 | 2.825 | 6.203 | 39.192 | 77.764 | 68 | 0.08 | 0.02 |

### Limits

As a test, six supercells were drawn from the harmonic phonons' own distribution of displacements, with zero-point motion. This is the rms force that the harmonic constants miss in them, as a share of the whole, at the first of 100, 300 and 600 K where it passes 40%. The test's supercell is smaller than the phonons', and has harmonic constants of its own. A large share need not shift an element's mean frequency much.

| T (K) | All atoms of S41 | B | Cu | Br | Pb |
| --- | --- | --- | --- | --- | --- |
| 300 | 45% | 31% | 29% | 52% | 39% |

The motion is harmonic, so the peaks are symmetric. These values have no error bar of their own. For these phonons DFT's structure of S41 was relaxed afresh in the learned potential, which changed it by 0.4% in volume and up to 0.34 Å in an atom's place. The phonons are those of the result, which can differ from the search's structure too. With the force constants interpolated between the supercell's own wave vectors, S41 has imaginary modes down to 0.10i THz, which are left out of any sum that meets them. At q = (0, 0, 1/2) in the conventional cell's reciprocal axes, interpolation gives 0.10i THz, and a supercell that holds that wave vector gives 0.06i THz. That is too slight to show an instability. The potential has no spins, so magnetic order, its heat capacity and its coupling to the lattice are left out. In S41 45% of the rms force at 300 K isn't harmonic, so its values at that temperature and above are rough. No separate long-range electric term is added to the phonons, so the splitting of longitudinal from transverse optical modes is missing at Γ and rough near it. Neutrons are strongly absorbed by natural B, and that absorption is left out.

## Optical properties of CuBPbBr7 in polymorph S41

It is one ordered structure, in space group P1.

#### Set-up

The cell has 20 atoms, and these vectors in Å, which fix the axes x, y and z and all fractional coordinates: a₁ = (4.2161, 0.0064, -0.0022); a₂ = (0.5395, 6.0757, -0.0036); a₃ = (1.1010, 2.4062, 23.6007). The ground state is that of r²SCAN+rVV10 in VASP, at 600 eV on a 6×4×1 mesh, with 174 valence electrons. A Hubbard U − J of 3.1 eV on the d shell of Cu is added, as calculated in VASP for this composition, chosen within the range tried to match HSE06's moment, and the structure is kept as it was relaxed, without a U and with the relaxation's own spins. The spins are in the lowest collinear order that was found for a cell of 20 atoms, with all parallel.

```
       N       E                     dE             d eps       ncg     rms          rms(c)
DAV:   1     0.283553203850E+04    0.28355E+04   -0.81585E+04  7220   0.205E+03
DAV:   2     0.308745245984E+03   -0.25268E+04   -0.23800E+04  8148   0.776E+02
DAV:   3    -0.280209146965E+03   -0.58895E+03   -0.55781E+03 10852   0.482E+02
DAV:   4    -0.370616001662E+03   -0.90407E+02   -0.87153E+02 11872   0.216E+02
DAV:   5    -0.378240564470E+03   -0.76246E+01   -0.74681E+01 11856   0.893E+01
DAV:   6    -0.378953969732E+03   -0.71341E+00   -0.70277E+00 11536   0.252E+01    0.133E+01
DAV:   7    -0.339979047800E+03    0.38975E+02   -0.28606E+01  9560   0.125E+02    0.745E+00
DAV:   8    -0.339774241386E+03    0.20481E+00   -0.27526E+00 11672   0.176E+01    0.551E+00
DAV:   9    -0.339581711600E+03    0.19253E+00   -0.13396E+00 10488   0.146E+01    0.282E+00
DAV:  10    -0.339685370636E+03   -0.10366E+00   -0.69571E-01 11536   0.188E+01    0.120E+00
DAV:  11    -0.339704969272E+03   -0.19599E-01   -0.11766E-01 11264   0.308E+00    0.101E+00
DAV:  12    -0.339698398123E+03    0.65711E-02   -0.73625E-02 10272   0.895E+00    0.392E-01
DAV:  13    -0.339701519772E+03   -0.31216E-02   -0.23447E-02 10824   0.306E+00    0.220E-01
DAV:  14    -0.339701409039E+03    0.11073E-03   -0.70041E-03 10728   0.222E+00    0.942E-02
DAV:  15    -0.339701334366E+03    0.74673E-04   -0.10453E-03 10992   0.326E-01    0.451E-02
DAV:  16    -0.339701255272E+03    0.79094E-04   -0.34551E-04 10792   0.171E-01    0.221E-02
DAV:  17    -0.339701225291E+03    0.29981E-04   -0.75398E-05  9120   0.129E-01    0.125E-02
DAV:  18    -0.339701188519E+03    0.36772E-04   -0.32496E-05  6024   0.191E-01    0.745E-03
DAV:  19    -0.339701185451E+03    0.30678E-05   -0.10385E-04  8200   0.132E-01    0.670E-03
DAV:  20    -0.339701183713E+03    0.17387E-05   -0.57349E-05  7776   0.623E-02
   1 F= -.33970118E+03 E0= -.33970118E+03  d E =-.118277-105  mag=     2.0000
```

Its density was then held while many empty bands were found on other meshes. ε₂ is the sum of the squared dipoles of all the vertical transitions at each energy, broadened by Gaussians of 0.1 eV, since tetrahedra need too much memory in so large a cell. This treats electrons and holes as independent, so it has no excitons, no local fields and no transitions that need a phonon. These are the optical run's main settings.

```
ENCUT = 600
NBANDS = 265
ISMEAR = 0
SIGMA = 0.1
ISPIN = 2
LDAU = True
LDAUL = -1 2 -1 -1
LDAUU = 0.0 3.1 0.0 0.0
METAGGA = R2SCAN
LUSE_VDW = True
BPARAM = 11.95
CPARAM = 0.0093
ICHARG = 11
LOPTICS = True
OMEGAMAX = 120
NEDOS = 12001
CSHIFT = 1e-06
```

#### Convergence

Both meshes are moved off Γ by half a step, along each axis that has more than one point. A point that lies right on a light band's edge gives that edge too much weight. Here the edge isn't at Γ, so the mesh whose least direct gap is nearer the true one may overshoot, and the other fall short.

On the 5×4×1 mesh VASP's real part begins with the static tensor:

```
  frequency dependent      REAL DIELECTRIC FUNCTION (independent particle, no local field effects) density-density
     E(ev)        X           Y           Z
    0.000000    4.153564    4.602802    4.414221
```

On the 7×5×2 mesh VASP's real part begins with the static tensor:

```
  frequency dependent      REAL DIELECTRIC FUNCTION (independent particle, no local field effects) density-density
     E(ev)        X           Y           Z
    0.000000    4.159606    4.597525    4.414510
```

| Mesh | Distinct points | Bands | Complete to (eV) | Least direct gap (eV) | ε₁(0) along x | Along y | Along z | Mean |
| --- | --- | --- | --- | --- | --- | --- | --- | --- |
| 5×4×1 | 10 | 272 | 25.53 | 1.163 | 4.153 | 4.602 | 4.414 | 4.390 |
| 7×5×2 | 35 | 272 | 25.55 | 1.135 | 4.159 | 4.597 | 4.414 | 4.390 |

A run is complete up to its top band's lowest level, measured from the valence top. VASP rounds the number of bands up to suit its processors, so two meshes can have unlike numbers. The finer mesh is the one used from here on. As a check, the static limit was also summed directly from the dipoles at the mesh's points, as ε = 1 + (8π e²/V) Σ w r²/ΔE, where r² is the squared dipole as a mean over x, y and z, with e² = 14.400 eV Å, V = 604.51 Å³ and w each point's weight with its spins. That gives 4.390, against 4.391 from VASP. Up to 23 eV, where both runs are complete, this sum is 4.351 on the coarser mesh and 4.351 on the finer. The table shows how this sum and the oscillator strengths build up with the transitions' energy.

| Up to (eV) | ε₁(0) so far | Electrons' worth of strength |
| --- | --- | --- |
| 2 | 1.040 | 0.06 |
| 3 | 1.275 | 0.72 |
| 4 | 1.437 | 1.61 |
| 5 | 1.864 | 5.57 |
| 6 | 2.429 | 12.88 |
| 7 | 2.725 | 18.29 |
| 8 | 2.959 | 24.08 |
| 9 | 3.176 | 30.95 |
| 10 | 3.440 | 41.44 |
| 12 | 3.896 | 65.24 |
| 14 | 4.107 | 80.57 |
| 16 | 4.212 | 90.71 |
| 18 | 4.270 | 98.10 |
| 20 | 4.310 | 104.38 |
| 22 | 4.342 | 110.55 |
| 24 | 4.358 | 114.10 |
| 26 | 4.368 | 116.91 |
| 28 | 4.374 | 118.82 |
| 30 | 4.377 | 119.83 |
| all | 4.390 | 128.40 |

A complete set of bands would give about the cell's 174 electrons, so 46 are missing, all in transitions above 25.55 eV. One electron's strength at the energy ΔE adds (4π e² ħ²/mV)/ΔE² = 2.28 eV²/ΔE² to the static permittivity. So the permittivity here is too low, by at most 46 × 2.28/25.55² = 0.16, and by less as far as those transitions lie higher.

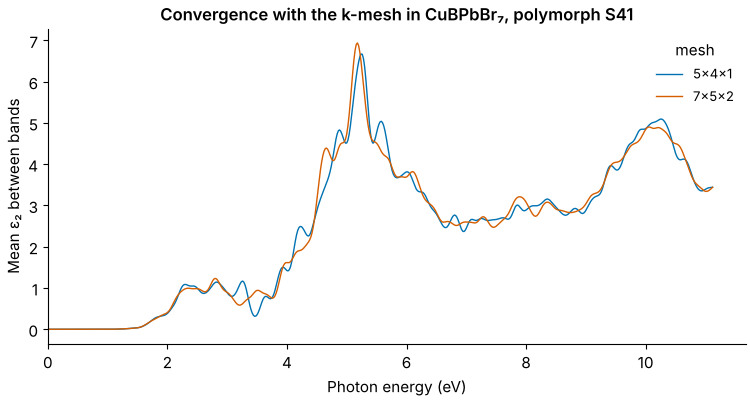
The mean ε₂ of transitions between bands on each k-mesh, as calculated, with no shift and no further smoothing.

#### The gap

The band edges were sought on the finer mesh and in a further run at the held density, at Γ and at the points where the band edges lay without a U. These are VASP's levels in eV round the gap, where the edges and the least direct gap lie.

```
 spin component 1
 k-point     2 :       0.0000    0.0000    0.0000
  band No.  band energies     occupation
     87      -0.2310      1.00000
     88      -0.2169      1.00000
     89       3.3364      0.00000
     90       3.4051      0.00000
 spin component 2
 k-point     3 :      -0.5000    0.0000    0.0000
  band No.  band energies     occupation
     85      -0.7471      1.00000
     86      -0.7451      1.00000
     87       0.8396      0.00000
     88       0.8891      0.00000
 spin component 2
 k-point     1 :       0.0714    0.5000    0.2500
  band No.  band energies     occupation
     85      -0.3532      1.00000
     86      -0.2743      1.00000
     87       0.8602      0.00000
     88       0.9248      0.00000
```

So r²SCAN+rVV10+U has the valence top at Γ, spin 1 and the conduction bottom at (-0.5, 0, 0), spin 2, and its gap is 0.8396 − (-0.2169) = 1.056 eV. The least direct gap is 1.135 eV, at (0.071, 0.5, 0.25), spin 2.

A semilocal functional tends to make gaps too narrow, so the levels were calculated again in the hybrid HSE06, with no U. A gap needs fewer k-points than a spectrum does. It was run at 500 eV on a 3×2×1 mesh, with the points where the band edges lay without a U added at no weight where the mesh lacks them. r²SCAN+U was run first with the same settings and no rVV10, to give the starting orbitals and a gap to compare with.

```
 spin component 1
 k-point     1 :       0.0000    0.0000    0.0000
  band No.  band energies     occupation
     87      -0.2207      1.00000
     88      -0.2099      1.00000
     89       3.3684      0.00000
     90       3.4310      0.00000
 k-point     2 :       0.3333    0.0000    0.0000
  band No.  band energies     occupation
     87      -0.6720      1.00000
     88      -0.5764      1.00000
     89       3.6714      0.00000
     90       3.7960      0.00000
 k-point     3 :       0.0000    0.5000    0.0000
  band No.  band energies     occupation
     87      -0.3156      1.00000
     88      -0.3136      1.00000
     89       3.1399      0.00000
     90       3.1410      0.00000
 k-point     4 :       0.3333    0.5000    0.0000
  band No.  band energies     occupation
     87      -0.4582      1.00000
     88      -0.3231      1.00000
     89       3.1107      0.00000
     90       3.3326      0.00000
 k-point     5 :      -0.5000    0.0000    0.0000
  band No.  band energies     occupation
     87      -0.7253      1.00000
     88      -0.7151      1.00000
     89       3.7816      0.00000
     90       3.7888      0.00000
 spin component 2
 k-point     1 :       0.0000    0.0000    0.0000
  band No.  band energies     occupation
     85      -0.4594      1.00000
     86      -0.2223      1.00000
     87       1.1688      0.00000
     88       1.4402      0.00000
 k-point     2 :       0.3333    0.0000    0.0000
  band No.  band energies     occupation
     85      -0.6833      1.00000
     86      -0.5812      1.00000
     87       0.9402      0.00000
     88       0.9787      0.00000
 k-point     3 :       0.0000    0.5000    0.0000
  band No.  band energies     occupation
     85      -0.3158      1.00000
     86      -0.3147      1.00000
     87       0.8478      0.00000
     88       0.9028      0.00000
 k-point     4 :       0.3333    0.5000    0.0000
  band No.  band energies     occupation
     85      -0.4685      1.00000
     86      -0.3258      1.00000
     87       1.1568      0.00000
     88       1.2437      0.00000
 k-point     5 :      -0.5000    0.0000    0.0000
  band No.  band energies     occupation
     85      -0.7300      1.00000
     86      -0.7281      1.00000
     87       0.8428      0.00000
     88       0.8920      0.00000
```

Its gap is 0.8428 − (-0.2099) = 1.053 eV, and its least direct gap among these few points 1.163 eV. The hybrid then took these settings and cycles.

```
ENCUT = 500
NBANDS = 96
ISPIN = 2
GGA = PE
LHFCALC = True
HFSCREEN = 0.20787
PRECFOCK = Fast
```

```
       N       E                     dE             d eps       ncg     rms          rms(c)
DAV:   1    -0.756289005734E+02   -0.75629E+02   -0.68391E+00  2656   0.282E+01    0.219E+00
DAV:   2    -0.755753997895E+02    0.53501E-01   -0.27092E-01  3376   0.995E+00    0.154E+00
DAV:   3    -0.755302647970E+02    0.45135E-01   -0.90542E-02  2864   0.478E+00    0.100E+00
DAV:   4    -0.755147166509E+02    0.15548E-01   -0.28378E-02  2704   0.241E+00    0.657E-01
DAV:   5    -0.755090326280E+02    0.56840E-02   -0.11257E-02  2704   0.192E+00    0.425E-01
DAV:   6    -0.755072072342E+02    0.18254E-02   -0.41441E-03  2288   0.692E-01    0.286E-01
DAV:   7    -0.755065106557E+02    0.69658E-03   -0.12342E-03  1888   0.515E-01    0.196E-01
DAV:   8    -0.755062424353E+02    0.26822E-03   -0.61918E-04  1712   0.361E-01    0.137E-01
DAV:   9    -0.755061294879E+02    0.11295E-03   -0.20795E-04  1296   0.214E-01
   1 F= -.75506129E+02 E0= -.75506129E+02  d E =-.767788E-28  mag=     2.0000
```

These are its levels at every point that was run.

```
 spin component 1
 k-point     1 :       0.0000    0.0000    0.0000
  band No.  band energies     occupation
     87      -0.6240      1.00000
     88      -0.6027      1.00000
     89       3.5556      0.00000
     90       3.6624      0.00000
 k-point     2 :       0.3333    0.0000    0.0000
  band No.  band energies     occupation
     87      -1.1008      1.00000
     88      -0.9543      1.00000
     89       3.8893      0.00000
     90       4.0442      0.00000
 k-point     3 :       0.0000    0.5000    0.0000
  band No.  band energies     occupation
     87      -0.6415      1.00000
     88      -0.6395      1.00000
     89       3.2961      0.00000
     90       3.2971      0.00000
 k-point     4 :       0.3333    0.5000    0.0000
  band No.  band energies     occupation
     87      -0.8635      1.00000
     88      -0.6655      1.00000
     89       3.2562      0.00000
     90       3.4747      0.00000
 k-point     5 :      -0.5000    0.0000    0.0000
  band No.  band energies     occupation
     87      -1.1489      1.00000
     88      -1.1395      1.00000
     89       4.0139      0.00000
     90       4.0200      0.00000
 spin component 2
 k-point     1 :       0.0000    0.0000    0.0000
  band No.  band energies     occupation
     85      -0.9026      1.00000
     86      -0.6258      1.00000
     87       1.5658      0.00000
     88       1.8059      0.00000
 k-point     2 :       0.3333    0.0000    0.0000
  band No.  band energies     occupation
     85      -1.1084      1.00000
     86      -0.9569      1.00000
     87       1.2672      0.00000
     88       1.3216      0.00000
 k-point     3 :       0.0000    0.5000    0.0000
  band No.  band energies     occupation
     85      -0.6417      1.00000
     86      -0.6400      1.00000
     87       1.1660      0.00000
     88       1.2232      0.00000
 k-point     4 :       0.3333    0.5000    0.0000
  band No.  band energies     occupation
     85      -0.8648      1.00000
     86      -0.6662      1.00000
     87       1.5383      0.00000
     88       1.5951      0.00000
 k-point     5 :      -0.5000    0.0000    0.0000
  band No.  band energies     occupation
     85      -1.1504      1.00000
     86      -1.1488      1.00000
     87       1.1626      0.00000
     88       1.2167      0.00000
```

The valence top lies at Γ in spin 1 and the conduction bottom at (-0.5, 0, 0) in spin 2, so the gap is 1.1626 − (-0.6027) = 1.765 eV. Among these points the least direct gap is 1.806 eV, at (0, 0.5, 0). At the same settings the hybrid thus changes the gap by +0.713 eV. Those settings, with no rVV10, a lower cutoff and fewer points, take the gap from r²SCAN+rVV10+U's 1.056 to 1.053 eV, which no error bar here covers. Against the gap of the spectrum's own bands, HSE06's lies 1.7653 − 1.0565 = 0.7088 eV higher. Moving all their empty levels up by that puts their least direct gap at 1.135 + 0.709 = 1.84 eV.

These are the gaps within each spin, from the levels of those two runs.

| Spin | r²SCAN+U (eV) | HSE06 (eV) | Change |
| --- | --- | --- | --- |
| 1 | 3.321 | 3.859 | +0.538 |
| 2 | 1.065 | 1.788 | +0.723 |

For an error bar both were run again on a 2×2×1 mesh. First r²SCAN+U, then HSE06:

```
 spin component 1
 k-point     1 :       0.0000    0.0000    0.0000
  band No.  band energies     occupation
     87      -0.2188      1.00000
     88      -0.1716      1.00000
     89       3.3690      0.00000
     90       3.4410      0.00000
 spin component 2
 k-point     2 :       0.5000    0.0000    0.0000
  band No.  band energies     occupation
     85      -0.7332      1.00000
     86      -0.7310      1.00000
     87       0.8701      0.00000
     88       0.9199      0.00000
```

```
 spin component 1
 k-point     1 :       0.0000    0.0000    0.0000
  band No.  band energies     occupation
     87      -0.6307      1.00000
     88      -0.5808      1.00000
     89       3.5626      0.00000
     90       3.6805      0.00000
 spin component 2
 k-point     2 :       0.5000    0.0000    0.0000
  band No.  band energies     occupation
     85      -1.1520      1.00000
     86      -1.1500      1.00000
     87       1.1875      0.00000
     88       1.2417      0.00000
```

Here the gaps are 0.8701 − (-0.1716) = 1.042 eV and 1.1875 − (-0.5808) = 1.768 eV, so the hybrid's change is +0.727 eV. HSE06's gaps on the two meshes differ by |1.7653 − 1.7683| = 0.0030 eV.

Heavy atoms' orbitals make up part of the band edges, so r²SCAN+U was also run with spinors and spin–orbit coupling, self-consistently on a 3×2×1 mesh with the points where the band edges lay without a U added, and with the spins along z. Without the coupling it gave edges that are already printed above. These are the edges with it, where each level holds one electron.

```
 k-point     1 :       0.0000    0.0000    0.0000
  band No.  band energies     occupation
    171      -0.4307      1.00000
    172      -0.1947      1.00000
    173      -0.1879      1.00000
    174      -0.1856      1.00000
    175       1.1546      0.00000
    176       1.4272      0.00000
    177       2.9915      0.00000
    178       2.9917      0.00000
 k-point     7 :      -0.5000    0.0000    0.0000
  band No.  band energies     occupation
    171      -0.7505      1.00000
    172      -0.7344      1.00000
    173      -0.6594      1.00000
    174      -0.6563      1.00000
    175       0.8289      0.00000
    176       0.8782      0.00000
    177       3.5934      0.00000
    178       3.5946      0.00000
```

The gap goes from 0.8428 − (-0.2099) = 1.053 eV to 0.8289 − (-0.1856) = 1.014 eV, a change of -0.038 eV. Added to HSE06's gap, that gives 1.73 eV. The spectrum below leaves the coupling out.

#### Which transitions are allowed

A transition's oscillator strength along an axis is f = ΔE |r|² / (ħ²/2m), with r the dipole between its two states, read from VASP's file WAVEDER. It is added up over degenerate levels, for one spin. ħ²/2m is 3.810 eV Å². Here and below, physical constants are CODATA's. V1 is the highest filled band and C1 the lowest empty one. Here a transition counts as allowed if f reaches 0.05 along some axis, as forbidden if it stays under 0.001, and as weak in between. These are the lowest at the points of the further run, among those from at most the 11 highest filled bands to at most the 7 lowest empty ones, with r²SCAN+rVV10+U's own energies.

At (0.071, 0.5, 0.25):

| ΔE (eV) | Spin | From | To | r² along x, y, z (Å²) | f along x | f along y | f along z | Kind |
| --- | --- | --- | --- | --- | --- | --- | --- | --- |
| 1.135 | 2 | V1 (Br p 76% and Pb s 22%) | C1 (Cu d 67% and Br p 30%) | 0.0000, 0.0002, 0.0013 | 0.0000 | 0.0001 | 0.0004 | forbidden |
| 1.199 | 2 | V1 (Br p 76% and Pb s 22%) | C2 (Cu d 66% and Br p 32%) | 0.0006, 0.0001, 0.0220 | 0.0002 | 0.0000 | 0.0069 | weak |
| 1.213 | 2 | V2 (Br p 75% and Pb s 22%) | C1 (Cu d 67% and Br p 30%) | 0.0009, 0.0026, 0.0008 | 0.0003 | 0.0008 | 0.0003 | forbidden |
| 1.278 | 2 | V2 (Br p 75% and Pb s 22%) | C2 (Cu d 66% and Br p 32%) | 0.0021, 0.0008, 0.0010 | 0.0007 | 0.0003 | 0.0003 | forbidden |
| 1.669 | 2 | V3 (Br p 97%) | C1 (Cu d 67% and Br p 30%) | 0.0066, 0.0074, 0.1497 | 0.0029 | 0.0032 | 0.0656 | allowed |
| 1.688 | 2 | V4 (Br p 97%) | C1 (Cu d 67% and Br p 30%) | 0.0187, 0.0100, 0.0214 | 0.0083 | 0.0044 | 0.0095 | weak |
| 1.733 | 2 | V3 (Br p 97%) | C2 (Cu d 66% and Br p 32%) | 0.0003, 0.0012, 0.0309 | 0.0002 | 0.0005 | 0.0141 | weak |
| 1.743 | 2 | V5 (Br p 95%) | C1 (Cu d 67% and Br p 30%) | 0.0035, 0.0104, 0.0012 | 0.0016 | 0.0047 | 0.0006 | weak |
| 1.753 | 2 | V4 (Br p 97%) | C2 (Cu d 66% and Br p 32%) | 0.0024, 0.0009, 0.0076 | 0.0011 | 0.0004 | 0.0035 | weak |
| 1.753 | 2 | V6 (Br p 95%) | C1 (Cu d 67% and Br p 30%) | 0.0031, 0.0017, 0.0053 | 0.0014 | 0.0008 | 0.0024 | weak |
| 1.808 | 2 | V5 (Br p 95%) | C2 (Cu d 66% and Br p 32%) | 0.0184, 0.0086, 0.0320 | 0.0087 | 0.0041 | 0.0152 | weak |
| 1.817 | 2 | V6 (Br p 95%) | C2 (Cu d 66% and Br p 32%) | 0.0005, 0.0030, 0.0972 | 0.0002 | 0.0014 | 0.0464 | weak |

At Γ:

| ΔE (eV) | Spin | From | To | r² along x, y, z (Å²) | f along x | f along y | f along z | Kind |
| --- | --- | --- | --- | --- | --- | --- | --- | --- |
| 1.401 | 2 | V1 (Br p 90%) | C1 (Cu d 64% and Br p 34%) | 0.0043, 0.0066, 0.0014 | 0.0016 | 0.0024 | 0.0005 | weak |
| 1.636 | 2 | V2 (Br p 94%) | C1 (Cu d 64% and Br p 34%) | 0.0032, 0.0000, 0.0303 | 0.0014 | 0.0000 | 0.0130 | weak |
| 1.675 | 2 | V1 (Br p 90%) | C2 (Cu d 56% and Br p 44%) | 0.0006, 0.0011, 0.0001 | 0.0003 | 0.0005 | 0.0000 | forbidden |
| 1.800 | 2 | V3 (Br p 91%) | C1 (Cu d 64% and Br p 34%) | 0.0002, 0.0005, 0.0077 | 0.0001 | 0.0002 | 0.0036 | weak |
| 1.907 | 2 | V4 (Br p 71% and Cu d 27%) | C1 (Cu d 64% and Br p 34%) | 0.0003, 0.0000, 0.0006 | 0.0002 | 0.0000 | 0.0003 | forbidden |
| 1.909 | 2 | V2 (Br p 94%) | C2 (Cu d 56% and Br p 44%) | 0.0000, 0.0001, 0.0009 | 0.0000 | 0.0001 | 0.0005 | forbidden |
| 2.003 | 2 | V5 (Br p 90%) | C1 (Cu d 64% and Br p 34%) | 0.0001, 0.0000, 0.0003 | 0.0001 | 0.0000 | 0.0001 | forbidden |
| 2.073 | 2 | V3 (Br p 91%) | C2 (Cu d 56% and Br p 44%) | 0.0013, 0.0015, 0.0018 | 0.0007 | 0.0008 | 0.0010 | forbidden |
| 2.082 | 2 | V6 (Br p 94%) | C1 (Cu d 64% and Br p 34%) | 0.0046, 0.0365, 0.0136 | 0.0025 | 0.0199 | 0.0074 | weak |
| 2.108 | 2 | V7 (Br p 97%) | C1 (Cu d 64% and Br p 34%) | 0.0005, 0.0033, 0.0004 | 0.0003 | 0.0018 | 0.0002 | weak |
| 2.180 | 2 | V4 (Br p 71% and Cu d 27%) | C2 (Cu d 56% and Br p 44%) | 0.0069, 0.0076, 0.0014 | 0.0040 | 0.0044 | 0.0008 | weak |
| 2.197 | 2 | V8 (Br p 96%) | C1 (Cu d 64% and Br p 34%) | 0.0000, 0.0019, 0.0000 | 0.0000 | 0.0011 | 0.0000 | weak |

At (-0.5, 0, 0):

| ΔE (eV) | Spin | From | To | r² along x, y, z (Å²) | f along x | f along y | f along z | Kind |
| --- | --- | --- | --- | --- | --- | --- | --- | --- |
| 1.585 | 2 | V1 (Br p 86% and Pb s 11%) | C1 (Cu d 67% and Br p 30%) | 0.0027, 0.0003, 0.0012 | 0.0011 | 0.0001 | 0.0005 | weak |
| 1.587 | 2 | V2 (Br p 86% and Pb s 11%) | C1 (Cu d 67% and Br p 30%) | 0.0068, 0.0025, 0.0738 | 0.0029 | 0.0010 | 0.0307 | weak |
| 1.634 | 2 | V1 (Br p 86% and Pb s 11%) | C2 (Cu d 66% and Br p 31%) | 0.0110, 0.0036, 0.0186 | 0.0047 | 0.0015 | 0.0080 | weak |
| 1.636 | 2 | V2 (Br p 86% and Pb s 11%) | C2 (Cu d 66% and Br p 31%) | 0.0005, 0.0000, 0.0109 | 0.0002 | 0.0000 | 0.0047 | weak |
| 1.805 | 2 | V3 (Br p 81% and Cu d 18%) | C1 (Cu d 67% and Br p 30%) | 0.0000, 0.0073, 0.0039 | 0.0000 | 0.0034 | 0.0018 | weak |
| 1.854 | 2 | V3 (Br p 81% and Cu d 18%) | C2 (Cu d 66% and Br p 31%) | 0.0058, 0.0227, 0.0601 | 0.0028 | 0.0111 | 0.0293 | weak |
| 1.901 | 2 | V4 (Br p 85% and Cu d 14%) | C1 (Cu d 67% and Br p 30%) | 0.0062, 0.0014, 0.0006 | 0.0031 | 0.0007 | 0.0003 | weak |
| 1.950 | 2 | V4 (Br p 85% and Cu d 14%) | C2 (Cu d 66% and Br p 31%) | 0.0026, 0.0070, 0.0014 | 0.0014 | 0.0036 | 0.0007 | weak |
| 1.952 | 2 | V5 (Br p 90%) | C1 (Cu d 67% and Br p 30%) | 0.0000, 0.0028, 0.0231 | 0.0000 | 0.0014 | 0.0118 | weak |
| 1.989 | 2 | V6 (Br p 89%) | C1 (Cu d 67% and Br p 30%) | 0.0142, 0.0033, 0.0205 | 0.0074 | 0.0017 | 0.0107 | weak |
| 2.002 | 2 | V5 (Br p 90%) | C2 (Cu d 66% and Br p 31%) | 0.0000, 0.0121, 0.0001 | 0.0000 | 0.0064 | 0.0001 | weak |
| 2.038 | 2 | V6 (Br p 89%) | C2 (Cu d 66% and Br p 31%) | 0.0025, 0.0029, 0.0048 | 0.0013 | 0.0016 | 0.0026 | weak |

The lowest transition, at (0.071, 0.5, 0.25), goes from Br p 76% and Pb s 22% to Cu d 67% and Br p 30%. It is forbidden. The lowest allowed one at the points listed lies 0.534 eV higher, at (0.071, 0.5, 0.25).

#### The spectrum

These are rows of VASP's imaginary part, every 0.1 eV and then every 0.5, on the 7×5×2 mesh, from just under the gap, before any shift.

```
  frequency dependent IMAGINARY DIELECTRIC FUNCTION (independent particle, no local field effects) density-density
     E(ev)      X         Y         Z
    0.900000    0.000001    0.000002    0.000002
    1.000000    0.000048    0.000090    0.000151
    1.100000    0.000722    0.000706    0.003013
    1.200000    0.002849    0.001909    0.014231
    1.300000    0.005483    0.003860    0.026525
    1.400000    0.010408    0.009264    0.047077
    1.500000    0.016385    0.021938    0.064309
    1.600000    0.040168    0.063026    0.140916
    1.700000    0.105765    0.135652    0.276868
    1.800000    0.162559    0.253144    0.355799
    1.900000    0.191616    0.460986    0.361441
    2.000000    0.253992    0.663066    0.299120
    2.100000    0.471078    1.155004    0.269016
    2.200000    0.742235    1.500491    0.342063
    2.300000    0.906438    1.625831    0.397610
    2.400000    0.789889    1.707475    0.468581
    2.500000    0.728681    1.624758    0.607090
    2.600000    0.742797    1.374829    0.633776
    2.700000    0.829941    1.196142    1.002059
    2.800000    0.957432    1.283227    1.475348
    2.900000    0.731726    1.150132    1.207644
    3.000000    0.576697    1.076415    1.034124
    3.100000    0.407605    0.905938    0.904126
    3.200000    0.326817    0.706206    0.733685
    3.300000    0.274011    0.922750    0.844275
    3.400000    0.234439    1.492041    0.691603
    3.500000    0.297855    2.031624    0.507228
    3.600000    0.389120    1.591417    0.586117
    3.700000    0.389904    1.259718    0.755400
    3.800000    0.357195    1.167457    0.910662
    3.900000    0.753128    2.107840    1.160844
    4.000000    0.994811    2.647078    1.242709
    4.100000    1.350691    2.274931    1.558361
    4.200000    1.688228    2.083552    1.951185
    4.300000    1.556132    2.005988    2.462110
    4.400000    1.724966    2.352935    2.620609
    4.500000    2.140419    4.208557    3.013081
    4.600000    2.961600    6.284434    3.293350
    4.700000    3.431568    6.155990    3.360829
    4.800000    4.275727    4.552769    3.580833
    4.900000    5.516038    3.853990    4.090295
    5.000000    5.183723    4.152236    4.802495
    5.100000    7.099690    5.210338    6.395616
    5.200000    8.744219    5.169435    6.662117
    5.300000    6.660348    4.414600    5.809724
    5.400000    5.057366    3.314359    5.661142
    5.500000    5.181791    3.080620    5.290211
    5.600000    4.183781    3.503362    5.088198
    5.700000    3.651238    3.340663    5.356696
    5.800000    3.048067    2.858251    5.368317
    5.900000    2.618047    2.807345    5.621050
    6.000000    2.559734    2.876639    5.622346
    6.100000    2.855802    3.007825    5.625765
    6.200000    2.893693    2.967589    4.804259
    6.300000    2.808764    2.542957    4.166092
    6.400000    3.182886    2.318172    3.591168
    6.500000    3.296739    2.121602    3.064479
    6.600000    3.112770    1.896581    2.770286
    6.700000    3.273579    2.040839    2.547239
    6.800000    3.117984    2.160268    2.321995
    6.900000    3.289213    2.326502    2.011976
    7.000000    3.304678    2.651174    1.865243
    7.100000    3.187840    2.781869    1.789707
    7.200000    2.961849    3.136034    1.763743
    7.300000    2.819232    3.422718    1.940517
    7.400000    2.451216    3.046172    2.054973
    7.500000    2.356708    2.997564    2.133557
    7.600000    2.402843    3.088589    2.434451
    7.700000    2.577793    3.203079    2.604396
    7.800000    2.805248    3.622728    2.865686
    7.900000    2.801870    3.714106    3.115580
    8.000000    2.600865    3.385454    3.239378
    8.100000    2.372490    2.965554    3.119256
    8.200000    2.245353    3.093858    3.000339
    8.300000    2.253180    3.576413    3.261904
    8.400000    2.232124    3.616355    3.318850
    8.500000    2.116993    3.378898    3.237453
    8.600000    2.188954    3.119167    3.305188
    8.700000    2.312654    3.032212    3.178234
    8.800000    2.430414    3.062786    3.031093
    8.900000    2.529768    3.150361    3.011434
    9.000000    2.625720    3.306971    3.174242
    9.100000    2.842107    3.570928    3.333151
    9.200000    2.986676    3.712339    3.268559
    9.300000    3.399330    3.962651    3.267117
    9.400000    4.028876    4.334850    3.391375
    9.500000    4.145125    4.493473    3.496087
    9.600000    4.179485    4.546701    3.604917
    9.700000    4.459687    4.806655    3.756721
    9.800000    4.376654    5.089273    4.017054
    9.900000    4.145464    5.220872    4.423116
   10.000000    4.084298    5.512066    4.926793
   10.100000    4.020966    5.465990    5.122769
   10.200000    3.925534    5.185859    5.560299
   10.300000    3.876277    5.059709    5.550448
   10.400000    3.888768    4.869667    5.164363
   10.500000    4.022724    4.833991    4.639823
   10.600000    4.189594    4.555714    4.320005
   10.700000    3.922384    4.143970    3.880178
   10.800000    3.515938    3.866724    3.468717
   10.900000    3.312309    3.768201    3.268751
   11.000000    3.269101    3.548085    3.223556
   11.100000    3.400166    3.594872    3.261753
   11.500000    3.585005    3.917546    3.872881
   12.000000    2.749226    2.941840    3.115345
   12.500000    2.233197    2.533923    2.558587
   13.000000    2.113435    1.917348    2.093925
   13.500000    1.813754    1.636163    1.733239
   14.000000    1.797086    1.459671    1.547835
   14.500000    1.607769    1.257175    1.310992
   15.000000    1.303247    1.028436    1.123529
   15.500000    1.197391    0.991803    0.999486
   16.000000    1.047448    0.847826    0.925239
   16.500000    0.945362    0.780947    0.826252
   17.000000    0.891493    0.721683    0.762351
   17.500000    0.800841    0.657336    0.678979
   18.000000    0.761826    0.618809    0.647069
   18.500000    0.758096    0.570570    0.599084
   19.000000    0.638014    0.503415    0.544971
   19.500000    0.638787    0.541138    0.538997
   20.000000    0.619173    0.509784    0.511487
   20.500000    0.558473    0.488899    0.477265
   21.000000    0.612350    0.545458    0.571233
   21.500000    0.484349    0.450420    0.481243
   22.000000    0.443694    0.412023    0.412647
   22.500000    0.301357    0.268323    0.278178
   23.000000    0.275339    0.253546    0.262704
   23.500000    0.264138    0.232874    0.260433
   24.000000    0.242969    0.225311    0.223290
```

Every transition under 30 eV was moved up by the 0.709 eV that brings the gap to HSE06's, with its dipole kept, and ε₁ was found again. That takes the mean static permittivity from 4.39 to 4.04, with principal values from 3.65 to 4.35.

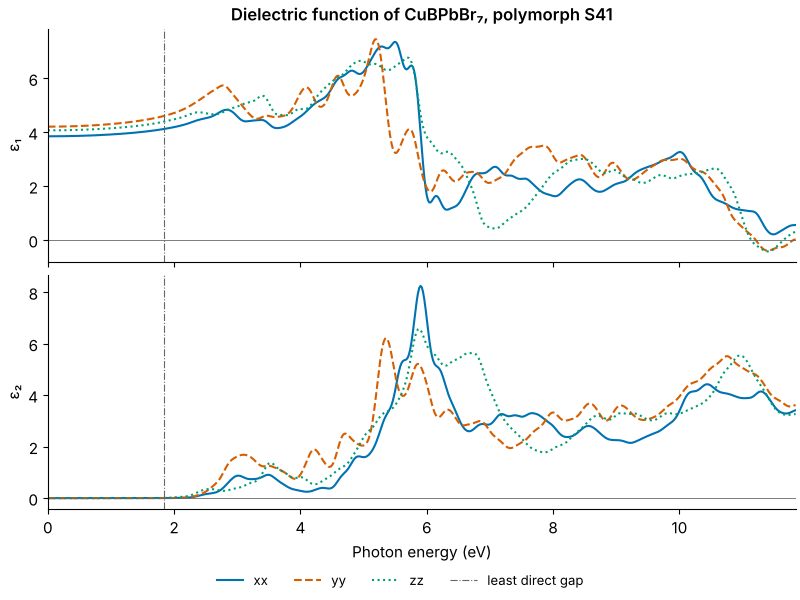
The real (top) and imaginary (bottom) diagonal parts of the dielectric tensor from independent transitions in r²SCAN+rVV10+U, moved up by 0.71 eV to HSE06's gap, smoothed by 0.05 eV.

The table gives the tensor that results, in the axes above, each value as a mean over 0.02 eV. The complex index is n + ik = √ε, the absorption coefficient is α = 4πk/λ, and the reflectance face on is |(√ε − 1)/(√ε + 1)|². In the table n, k and α are those of the mean of the tensor's diagonal, and R is the mean over its three principal polarisations.

| Energy (eV) | ε₁ xx | ε₁ yy | ε₁ zz | ε₁ xy | ε₁ xz | ε₁ yz | ε₂ xx | ε₂ yy | ε₂ zz | ε₂ xy | ε₂ xz | ε₂ yz | n | k | α (1/µm) | R (%) |
| --- | --- | --- | --- | --- | --- | --- | --- | --- | --- | --- | --- | --- | --- | --- | --- | --- |
| 0.0 | 3.85 | 4.21 | 4.07 | -0.26 | -0.14 | -0.08 | 0.00 | 0.00 | 0.00 | 0.00 | 0.00 | 0.00 | 2.011 | 0.000 | 0.00 | 11.2 |
| 0.5 | 3.87 | 4.23 | 4.09 | -0.27 | -0.14 | -0.08 | 0.00 | 0.00 | 0.00 | 0.00 | 0.00 | 0.00 | 2.015 | 0.000 | 0.00 | 11.3 |
| 0.9 | 3.90 | 4.28 | 4.13 | -0.28 | -0.14 | -0.08 | 0.00 | 0.00 | 0.00 | 0.00 | 0.00 | 0.00 | 2.026 | 0.000 | 0.00 | 11.5 |
| 1.0 | 3.92 | 4.30 | 4.15 | -0.29 | -0.15 | -0.08 | 0.00 | 0.00 | 0.00 | 0.00 | 0.00 | 0.00 | 2.030 | 0.000 | 0.00 | 11.5 |
| 1.1 | 3.93 | 4.32 | 4.16 | -0.29 | -0.15 | -0.08 | 0.00 | 0.00 | 0.00 | 0.00 | 0.00 | 0.00 | 2.035 | 0.000 | 0.00 | 11.6 |
| 1.2 | 3.95 | 4.35 | 4.18 | -0.30 | -0.15 | -0.08 | 0.00 | 0.00 | 0.00 | 0.00 | 0.00 | 0.00 | 2.040 | 0.000 | 0.00 | 11.7 |
| 1.3 | 3.97 | 4.38 | 4.21 | -0.30 | -0.16 | -0.09 | 0.00 | 0.00 | 0.00 | 0.00 | 0.00 | 0.00 | 2.045 | 0.000 | 0.00 | 11.8 |
| 1.4 | 3.99 | 4.41 | 4.23 | -0.31 | -0.16 | -0.09 | 0.00 | 0.00 | 0.00 | 0.00 | 0.00 | 0.00 | 2.052 | 0.000 | 0.00 | 11.9 |
| 1.5 | 4.01 | 4.44 | 4.26 | -0.32 | -0.17 | -0.09 | 0.00 | 0.00 | 0.00 | 0.00 | 0.00 | 0.00 | 2.059 | 0.000 | 0.00 | 12.0 |
| 1.6 | 4.04 | 4.48 | 4.29 | -0.33 | -0.17 | -0.09 | 0.00 | 0.00 | 0.00 | 0.00 | 0.00 | 0.00 | 2.067 | 0.000 | 0.00 | 12.1 |
| 1.7 | 4.07 | 4.53 | 4.33 | -0.34 | -0.18 | -0.09 | 0.00 | 0.00 | 0.00 | 0.00 | 0.00 | 0.00 | 2.076 | 0.000 | 0.00 | 12.2 |
| 1.8 | 4.11 | 4.58 | 4.37 | -0.35 | -0.19 | -0.10 | 0.00 | 0.00 | 0.00 | 0.00 | 0.00 | 0.00 | 2.087 | 0.000 | 0.00 | 12.4 |
| 1.9 | 4.15 | 4.64 | 4.43 | -0.37 | -0.20 | -0.10 | 0.00 | 0.00 | 0.01 | 0.00 | 0.00 | 0.00 | 2.099 | 0.001 | 0.03 | 12.5 |
| 2.0 | 4.19 | 4.71 | 4.48 | -0.39 | -0.21 | -0.11 | 0.01 | 0.00 | 0.03 | 0.00 | -0.01 | 0.00 | 2.112 | 0.003 | 0.06 | 12.7 |
| 2.1 | 4.24 | 4.80 | 4.54 | -0.42 | -0.23 | -0.11 | 0.01 | 0.01 | 0.05 | -0.01 | -0.01 | 0.00 | 2.128 | 0.005 | 0.11 | 13.0 |
| 2.2 | 4.31 | 4.91 | 4.61 | -0.44 | -0.25 | -0.11 | 0.02 | 0.02 | 0.06 | -0.01 | -0.01 | 0.00 | 2.147 | 0.008 | 0.18 | 13.2 |
| 2.3 | 4.39 | 5.05 | 4.72 | -0.48 | -0.27 | -0.13 | 0.04 | 0.06 | 0.13 | -0.02 | -0.02 | 0.01 | 2.172 | 0.018 | 0.41 | 13.6 |
| 2.4 | 4.47 | 5.19 | 4.75 | -0.51 | -0.30 | -0.16 | 0.10 | 0.13 | 0.27 | -0.02 | -0.06 | 0.00 | 2.193 | 0.038 | 0.92 | 13.9 |
| 2.5 | 4.51 | 5.37 | 4.71 | -0.58 | -0.30 | -0.19 | 0.16 | 0.24 | 0.35 | -0.01 | -0.10 | -0.03 | 2.206 | 0.056 | 1.43 | 14.1 |
| 2.6 | 4.58 | 5.52 | 4.67 | -0.71 | -0.28 | -0.18 | 0.19 | 0.44 | 0.36 | -0.02 | -0.13 | -0.10 | 2.220 | 0.074 | 1.94 | 14.3 |
| 2.7 | 4.71 | 5.66 | 4.67 | -0.92 | -0.28 | -0.11 | 0.24 | 0.64 | 0.31 | -0.15 | -0.12 | -0.10 | 2.241 | 0.089 | 2.43 | 14.6 |
| 2.8 | 4.85 | 5.79 | 4.78 | -1.02 | -0.32 | -0.11 | 0.44 | 1.10 | 0.27 | -0.51 | -0.12 | -0.06 | 2.270 | 0.133 | 3.78 | 15.1 |
| 2.9 | 4.82 | 5.48 | 4.89 | -0.83 | -0.36 | -0.09 | 0.72 | 1.50 | 0.34 | -0.83 | -0.19 | -0.07 | 2.258 | 0.189 | 5.55 | 15.2 |
| 3.0 | 4.59 | 5.21 | 4.94 | -0.55 | -0.31 | -0.11 | 0.91 | 1.62 | 0.40 | -1.02 | -0.26 | 0.01 | 2.228 | 0.219 | 6.65 | 15.1 |
| 3.1 | 4.38 | 4.92 | 5.06 | -0.22 | -0.29 | -0.21 | 0.80 | 1.71 | 0.45 | -0.98 | -0.24 | -0.06 | 2.199 | 0.224 | 7.05 | 14.8 |
| 3.2 | 4.43 | 4.64 | 5.11 | -0.10 | -0.34 | -0.11 | 0.72 | 1.63 | 0.60 | -0.87 | -0.28 | -0.09 | 2.186 | 0.225 | 7.31 | 14.6 |
| 3.3 | 4.44 | 4.46 | 5.20 | 0.05 | -0.35 | -0.17 | 0.75 | 1.40 | 0.63 | -0.84 | -0.34 | 0.02 | 2.179 | 0.212 | 7.11 | 14.5 |
| 3.4 | 4.48 | 4.58 | 5.43 | 0.16 | -0.41 | -0.32 | 0.81 | 1.20 | 0.95 | -0.71 | -0.51 | -0.07 | 2.210 | 0.223 | 7.69 | 14.8 |
| 3.5 | 4.31 | 4.62 | 5.11 | 0.23 | -0.16 | -0.30 | 0.95 | 1.28 | 1.44 | -0.63 | -0.76 | -0.26 | 2.181 | 0.281 | 9.97 | 14.8 |
| 3.6 | 4.13 | 4.55 | 4.63 | 0.27 | 0.15 | -0.17 | 0.75 | 1.17 | 1.25 | -0.49 | -0.62 | -0.31 | 2.121 | 0.250 | 9.11 | 13.8 |
| 3.7 | 4.17 | 4.59 | 4.66 | 0.30 | 0.18 | -0.14 | 0.59 | 1.08 | 1.04 | -0.43 | -0.46 | -0.32 | 2.126 | 0.212 | 7.96 | 13.6 |
| 3.8 | 4.25 | 4.66 | 4.61 | 0.31 | 0.22 | -0.02 | 0.42 | 0.91 | 0.92 | -0.29 | -0.34 | -0.38 | 2.130 | 0.177 | 6.80 | 13.5 |
| 3.9 | 4.43 | 4.96 | 4.78 | 0.28 | 0.17 | 0.09 | 0.33 | 0.70 | 0.74 | -0.22 | -0.26 | -0.28 | 2.177 | 0.136 | 5.36 | 13.9 |
| 4.0 | 4.58 | 5.49 | 4.89 | 0.25 | 0.16 | 0.10 | 0.28 | 0.87 | 0.85 | -0.14 | -0.24 | -0.21 | 2.238 | 0.149 | 6.04 | 14.8 |
| 4.1 | 4.78 | 5.75 | 4.83 | 0.21 | 0.15 | 0.10 | 0.23 | 1.43 | 0.70 | -0.08 | -0.19 | -0.14 | 2.269 | 0.174 | 7.21 | 15.3 |
| 4.2 | 5.02 | 5.35 | 5.11 | 0.19 | 0.12 | 0.06 | 0.29 | 2.01 | 0.51 | -0.03 | -0.16 | -0.11 | 2.281 | 0.205 | 8.73 | 15.8 |
| 4.3 | 5.18 | 4.87 | 5.46 | 0.14 | 0.08 | 0.05 | 0.39 | 1.68 | 0.58 | 0.12 | -0.15 | -0.11 | 2.282 | 0.194 | 8.46 | 15.7 |
| 4.4 | 5.29 | 5.03 | 5.67 | -0.13 | 0.06 | 0.04 | 0.40 | 1.30 | 0.75 | 0.15 | -0.17 | -0.10 | 2.315 | 0.176 | 7.85 | 16.1 |
| 4.5 | 5.64 | 5.72 | 5.89 | -0.26 | 0.06 | 0.02 | 0.35 | 1.14 | 0.89 | -0.01 | -0.18 | -0.10 | 2.404 | 0.165 | 7.51 | 17.2 |
| 4.6 | 6.04 | 6.27 | 6.04 | -0.30 | 0.07 | 0.02 | 0.71 | 2.01 | 1.14 | -0.20 | -0.19 | -0.11 | 2.487 | 0.259 | 12.07 | 18.7 |
| 4.7 | 6.08 | 5.59 | 6.18 | -0.19 | 0.05 | 0.02 | 0.98 | 2.64 | 1.23 | -0.38 | -0.18 | -0.10 | 2.461 | 0.328 | 15.63 | 18.8 |
| 4.8 | 6.36 | 5.31 | 6.51 | 0.03 | 0.03 | -0.01 | 1.31 | 2.30 | 1.52 | -0.43 | -0.24 | -0.14 | 2.485 | 0.343 | 16.71 | 19.1 |
| 4.9 | 6.15 | 5.47 | 6.62 | 0.25 | 0.12 | 0.08 | 1.69 | 2.10 | 1.91 | -0.29 | -0.30 | -0.19 | 2.495 | 0.380 | 18.89 | 19.3 |
| 5.0 | 6.21 | 5.95 | 6.67 | 0.29 | 0.21 | 0.13 | 1.55 | 2.00 | 2.40 | 0.00 | -0.23 | -0.11 | 2.536 | 0.392 | 19.84 | 19.8 |
| 5.1 | 6.62 | 6.88 | 6.47 | 0.03 | 0.21 | 0.10 | 1.70 | 2.28 | 2.64 | 0.24 | -0.16 | -0.08 | 2.614 | 0.422 | 21.81 | 21.1 |
| 5.2 | 7.05 | 7.75 | 6.59 | -0.30 | 0.23 | 0.12 | 2.12 | 4.00 | 2.93 | 0.12 | -0.12 | -0.06 | 2.727 | 0.554 | 29.20 | 23.2 |
| 5.3 | 7.25 | 6.41 | 6.36 | -0.28 | 0.18 | 0.13 | 2.93 | 6.17 | 3.31 | -0.17 | -0.03 | -0.01 | 2.695 | 0.767 | 41.22 | 24.6 |
| 5.4 | 7.01 | 4.01 | 6.28 | -0.22 | 0.10 | 0.09 | 3.37 | 6.24 | 3.38 | -0.04 | -0.05 | 0.07 | 2.547 | 0.850 | 46.52 | 24.4 |
| 5.5 | 7.56 | 3.03 | 6.46 | -0.41 | 0.10 | -0.04 | 4.07 | 4.68 | 3.57 | -0.26 | -0.07 | 0.09 | 2.519 | 0.815 | 45.40 | 23.7 |
| 5.6 | 6.69 | 3.61 | 6.60 | -0.27 | 0.10 | -0.13 | 5.51 | 3.87 | 4.04 | -0.38 | -0.08 | -0.01 | 2.532 | 0.883 | 50.14 | 23.6 |
| 5.7 | 6.22 | 4.18 | 6.86 | -0.26 | 0.08 | -0.10 | 5.19 | 4.11 | 4.73 | -0.52 | -0.06 | -0.11 | 2.566 | 0.911 | 52.65 | 24.2 |
| 5.8 | 6.70 | 3.96 | 6.40 | 0.06 | 0.02 | -0.05 | 6.80 | 5.13 | 6.26 | -0.68 | -0.09 | -0.22 | 2.646 | 1.145 | 67.33 | 27.4 |
| 5.9 | 4.06 | 2.62 | 4.55 | 0.27 | 0.03 | 0.13 | 8.75 | 5.23 | 6.72 | -0.40 | -0.19 | -0.21 | 2.408 | 1.433 | 85.69 | 29.3 |
| 6.0 | 1.23 | 1.86 | 3.75 | 0.20 | 0.14 | 0.17 | 6.97 | 4.48 | 5.83 | -0.34 | -0.23 | -0.05 | 2.059 | 1.399 | 85.09 | 27.4 |
| 6.1 | 1.59 | 1.75 | 3.58 | 0.34 | 0.21 | 0.09 | 5.07 | 3.39 | 5.66 | -0.35 | -0.16 | 0.01 | 1.943 | 1.212 | 74.92 | 23.3 |
| 6.2 | 1.58 | 2.54 | 3.16 | 0.52 | 0.19 | 0.05 | 5.18 | 3.05 | 5.33 | -0.10 | -0.12 | 0.01 | 1.944 | 1.163 | 73.06 | 22.5 |
| 6.3 | 1.03 | 2.60 | 3.30 | 0.36 | 0.21 | 0.00 | 4.29 | 3.48 | 5.06 | 0.24 | -0.12 | -0.03 | 1.894 | 1.130 | 72.17 | 22.0 |
| 6.4 | 1.22 | 2.19 | 3.20 | 0.10 | 0.23 | 0.07 | 3.70 | 3.37 | 5.35 | 0.30 | -0.09 | -0.04 | 1.856 | 1.115 | 72.29 | 21.1 |
| 6.5 | 1.28 | 2.18 | 2.91 | -0.13 | 0.23 | 0.03 | 3.10 | 2.90 | 5.38 | 0.30 | -0.08 | 0.00 | 1.799 | 1.054 | 69.45 | 19.4 |
| 6.6 | 1.75 | 2.50 | 2.57 | -0.32 | 0.26 | 0.04 | 2.64 | 2.81 | 5.63 | 0.05 | -0.08 | -0.04 | 1.817 | 1.016 | 67.98 | 18.5 |
| 6.7 | 2.26 | 2.52 | 2.03 | -0.17 | 0.30 | 0.05 | 2.57 | 2.88 | 5.61 | -0.12 | -0.05 | -0.01 | 1.817 | 1.015 | 68.91 | 18.6 |
| 6.8 | 2.51 | 2.53 | 1.29 | -0.13 | 0.36 | 0.05 | 2.83 | 2.98 | 5.64 | -0.05 | -0.01 | -0.01 | 1.799 | 1.061 | 73.10 | 19.7 |
| 6.9 | 2.45 | 2.21 | 0.53 | -0.20 | 0.40 | 0.07 | 2.90 | 2.98 | 4.88 | -0.13 | 0.13 | 0.04 | 1.690 | 1.061 | 74.21 | 19.7 |
| 7.0 | 2.60 | 2.08 | 0.48 | -0.07 | 0.31 | -0.03 | 2.81 | 2.58 | 4.19 | -0.21 | 0.23 | 0.10 | 1.636 | 0.976 | 69.28 | 18.1 |
| 7.1 | 2.78 | 2.25 | 0.39 | 0.05 | 0.26 | -0.07 | 3.13 | 2.34 | 3.64 | -0.13 | 0.29 | 0.00 | 1.634 | 0.929 | 66.86 | 17.6 |
| 7.2 | 2.44 | 2.34 | 0.58 | 0.02 | 0.14 | -0.06 | 3.32 | 2.15 | 3.10 | 0.04 | 0.36 | 0.03 | 1.605 | 0.889 | 64.89 | 16.3 |
| 7.3 | 2.41 | 2.66 | 0.77 | -0.08 | 0.04 | -0.12 | 3.13 | 1.90 | 2.81 | 0.11 | 0.36 | -0.01 | 1.614 | 0.809 | 59.89 | 14.9 |
| 7.4 | 2.32 | 3.04 | 0.95 | -0.31 | -0.11 | -0.14 | 3.26 | 2.01 | 2.56 | 0.15 | 0.32 | -0.10 | 1.652 | 0.790 | 59.27 | 14.8 |
| 7.5 | 2.26 | 3.20 | 1.07 | -0.38 | -0.17 | -0.07 | 3.12 | 2.16 | 2.34 | -0.13 | 0.18 | -0.17 | 1.661 | 0.764 | 58.05 | 14.3 |
| 7.6 | 2.29 | 3.43 | 1.27 | -0.23 | -0.14 | -0.02 | 3.28 | 2.32 | 2.05 | -0.15 | 0.06 | -0.18 | 1.700 | 0.749 | 57.70 | 14.0 |
| 7.7 | 2.02 | 3.46 | 1.59 | -0.28 | -0.02 | 0.05 | 3.30 | 2.63 | 1.87 | -0.10 | 0.01 | -0.20 | 1.713 | 0.759 | 59.24 | 14.0 |
| 7.8 | 1.81 | 3.47 | 1.87 | -0.35 | 0.01 | 0.13 | 3.21 | 2.75 | 1.80 | -0.17 | 0.10 | -0.16 | 1.718 | 0.753 | 59.54 | 13.9 |
| 7.9 | 1.71 | 3.53 | 2.21 | -0.29 | -0.05 | 0.18 | 2.98 | 3.09 | 1.76 | -0.32 | 0.10 | -0.09 | 1.744 | 0.749 | 59.94 | 14.0 |
| 8.0 | 1.62 | 3.10 | 2.49 | -0.15 | -0.03 | 0.18 | 2.83 | 3.42 | 1.92 | -0.23 | 0.03 | 0.02 | 1.737 | 0.784 | 63.56 | 14.5 |
| 8.1 | 1.66 | 2.81 | 2.60 | -0.25 | 0.05 | 0.09 | 2.49 | 3.10 | 2.05 | -0.14 | 0.06 | 0.06 | 1.707 | 0.745 | 61.16 | 13.6 |
| 8.2 | 1.93 | 2.99 | 2.82 | -0.34 | 0.04 | 0.10 | 2.36 | 2.99 | 2.12 | -0.15 | 0.14 | 0.03 | 1.756 | 0.709 | 58.93 | 13.4 |
| 8.3 | 2.13 | 3.05 | 2.98 | -0.47 | 0.02 | 0.09 | 2.39 | 3.07 | 2.40 | -0.21 | 0.17 | 0.12 | 1.802 | 0.727 | 61.18 | 14.0 |
| 8.4 | 2.28 | 3.17 | 2.99 | -0.61 | -0.01 | 0.01 | 2.56 | 3.18 | 2.59 | -0.39 | 0.27 | 0.15 | 1.839 | 0.755 | 64.25 | 14.7 |
| 8.5 | 2.20 | 3.12 | 3.03 | -0.54 | -0.19 | -0.08 | 2.79 | 3.58 | 2.84 | -0.75 | 0.27 | 0.17 | 1.860 | 0.825 | 71.06 | 15.9 |
| 8.6 | 1.94 | 2.65 | 2.91 | -0.21 | -0.22 | -0.21 | 2.81 | 3.72 | 3.10 | -0.90 | 0.14 | 0.10 | 1.812 | 0.886 | 77.22 | 16.5 |
| 8.7 | 1.78 | 2.29 | 2.66 | 0.05 | -0.19 | -0.22 | 2.63 | 3.44 | 3.24 | -0.79 | 0.12 | -0.06 | 1.742 | 0.890 | 78.46 | 16.1 |
| 8.8 | 1.80 | 2.40 | 2.45 | 0.10 | -0.19 | -0.09 | 2.39 | 2.99 | 3.13 | -0.61 | 0.13 | -0.09 | 1.705 | 0.831 | 74.12 | 14.8 |
| 8.9 | 1.97 | 2.89 | 2.55 | -0.01 | -0.26 | -0.15 | 2.25 | 3.05 | 3.00 | -0.60 | 0.20 | -0.06 | 1.758 | 0.788 | 71.07 | 14.4 |
| 9.0 | 2.09 | 2.82 | 2.62 | 0.13 | -0.44 | -0.11 | 2.26 | 3.55 | 3.24 | -0.75 | 0.13 | -0.14 | 1.794 | 0.841 | 76.67 | 15.6 |
| 9.1 | 2.14 | 2.46 | 2.36 | 0.26 | -0.47 | -0.11 | 2.24 | 3.62 | 3.33 | -0.64 | -0.06 | -0.12 | 1.756 | 0.872 | 80.47 | 15.9 |
| 9.2 | 2.27 | 2.21 | 2.33 | 0.33 | -0.42 | -0.13 | 2.13 | 3.41 | 3.24 | -0.58 | -0.21 | -0.22 | 1.727 | 0.847 | 78.93 | 15.3 |
| 9.3 | 2.50 | 2.26 | 2.22 | 0.39 | -0.31 | 0.00 | 2.18 | 3.14 | 3.31 | -0.46 | -0.29 | -0.30 | 1.736 | 0.829 | 78.16 | 15.2 |
| 9.4 | 2.63 | 2.43 | 2.10 | 0.33 | -0.23 | 0.12 | 2.30 | 3.03 | 3.18 | -0.34 | -0.30 | -0.23 | 1.746 | 0.813 | 77.41 | 15.0 |
| 9.5 | 2.71 | 2.64 | 2.15 | 0.27 | -0.16 | 0.13 | 2.42 | 3.05 | 3.04 | -0.36 | -0.32 | -0.14 | 1.772 | 0.800 | 77.05 | 15.0 |
| 9.6 | 2.78 | 2.77 | 2.31 | 0.31 | -0.11 | 0.12 | 2.52 | 3.14 | 3.01 | -0.38 | -0.31 | -0.07 | 1.807 | 0.800 | 77.82 | 15.3 |
| 9.7 | 2.91 | 2.95 | 2.44 | 0.35 | -0.05 | 0.05 | 2.61 | 3.29 | 3.16 | -0.32 | -0.32 | -0.06 | 1.852 | 0.816 | 80.18 | 15.9 |
| 9.8 | 3.01 | 2.98 | 2.35 | 0.35 | 0.01 | 0.04 | 2.83 | 3.56 | 3.33 | -0.29 | -0.29 | -0.09 | 1.877 | 0.863 | 85.72 | 16.9 |
| 9.9 | 3.10 | 2.96 | 2.26 | 0.37 | 0.05 | 0.05 | 2.97 | 3.70 | 3.27 | -0.27 | -0.24 | -0.14 | 1.884 | 0.879 | 88.23 | 17.3 |
| 10.0 | 3.32 | 3.04 | 2.37 | 0.43 | 0.05 | 0.13 | 3.34 | 3.92 | 3.26 | -0.15 | -0.19 | -0.13 | 1.933 | 0.908 | 92.03 | 18.1 |
| 10.1 | 3.12 | 2.95 | 2.44 | 0.30 | 0.05 | 0.14 | 3.99 | 4.30 | 3.39 | 0.00 | -0.14 | -0.04 | 1.956 | 0.995 | 101.83 | 19.6 |
| 10.2 | 2.59 | 2.67 | 2.46 | 0.16 | -0.02 | 0.05 | 4.16 | 4.48 | 3.49 | -0.03 | -0.10 | 0.00 | 1.919 | 1.053 | 108.90 | 20.2 |
| 10.3 | 2.44 | 2.57 | 2.47 | 0.09 | -0.11 | 0.02 | 4.17 | 4.54 | 3.60 | -0.04 | -0.17 | -0.09 | 1.910 | 1.074 | 112.17 | 20.6 |
| 10.4 | 2.16 | 2.51 | 2.57 | -0.12 | -0.07 | 0.07 | 4.44 | 4.78 | 3.73 | -0.08 | -0.28 | -0.11 | 1.918 | 1.125 | 118.62 | 21.5 |
| 10.5 | 1.66 | 2.26 | 2.63 | -0.23 | -0.02 | 0.11 | 4.39 | 5.07 | 3.99 | -0.45 | -0.29 | -0.12 | 1.893 | 1.184 | 126.01 | 22.5 |
| 10.6 | 1.46 | 1.96 | 2.69 | 0.09 | 0.03 | 0.18 | 4.15 | 5.20 | 4.37 | -0.77 | -0.35 | -0.09 | 1.877 | 1.219 | 131.00 | 23.0 |
| 10.7 | 1.40 | 1.68 | 2.39 | 0.50 | 0.17 | 0.19 | 4.08 | 5.48 | 4.90 | -0.73 | -0.35 | -0.01 | 1.867 | 1.291 | 139.99 | 24.4 |
| 10.8 | 1.24 | 0.98 | 2.02 | 0.74 | 0.21 | 0.13 | 4.04 | 5.51 | 5.11 | -0.40 | -0.23 | 0.06 | 1.803 | 1.355 | 148.37 | 25.7 |
| 10.9 | 1.14 | 0.68 | 1.57 | 0.64 | 0.19 | 0.05 | 3.94 | 5.19 | 5.52 | -0.14 | -0.21 | 0.04 | 1.753 | 1.393 | 153.94 | 26.4 |
| 11.0 | 1.12 | 0.46 | 0.76 | 0.58 | 0.23 | 0.03 | 3.87 | 5.07 | 5.56 | -0.06 | -0.19 | -0.02 | 1.684 | 1.434 | 159.88 | 27.2 |
| 11.1 | 1.06 | 0.25 | 0.11 | 0.48 | 0.24 | 0.08 | 3.88 | 4.89 | 5.21 | 0.05 | -0.13 | -0.06 | 1.606 | 1.452 | 163.31 | 27.8 |
| 11.2 | 1.09 | 0.05 | -0.19 | 0.43 | 0.23 | 0.13 | 3.99 | 4.83 | 4.68 | 0.02 | -0.11 | 0.00 | 1.554 | 1.449 | 164.48 | 28.1 |
| 11.3 | 0.69 | -0.30 | -0.33 | 0.44 | 0.24 | 0.10 | 4.21 | 4.58 | 4.35 | 0.14 | -0.07 | 0.03 | 1.483 | 1.477 | 169.13 | 29.2 |
| 11.4 | 0.29 | -0.43 | -0.46 | 0.25 | 0.19 | 0.07 | 3.95 | 4.17 | 3.92 | 0.23 | -0.03 | 0.05 | 1.382 | 1.452 | 167.79 | 29.2 |
| 11.5 | 0.17 | -0.31 | -0.34 | 0.10 | 0.19 | 0.01 | 3.55 | 3.88 | 3.50 | 0.13 | -0.07 | 0.02 | 1.320 | 1.379 | 160.78 | 27.6 |
| 11.6 | 0.33 | -0.28 | -0.10 | 0.07 | 0.24 | 0.05 | 3.32 | 3.79 | 3.28 | 0.02 | -0.03 | -0.05 | 1.313 | 1.319 | 155.12 | 26.0 |
| 11.7 | 0.47 | -0.20 | 0.11 | 0.11 | 0.22 | 0.11 | 3.27 | 3.56 | 3.22 | -0.07 | 0.01 | -0.01 | 1.319 | 1.270 | 150.56 | 24.6 |
| 11.8 | 0.57 | 0.02 | 0.27 | 0.17 | 0.22 | 0.09 | 3.38 | 3.58 | 3.25 | -0.05 | 0.05 | 0.03 | 1.361 | 1.250 | 149.48 | 23.8 |
| 12.0 | 0.32 | -0.04 | 0.40 | 0.04 | 0.09 | 0.04 | 3.49 | 3.83 | 3.65 | -0.10 | 0.04 | 0.05 | 1.395 | 1.310 | 159.33 | 25.1 |
| 12.5 | -0.41 | -0.99 | -0.60 | 0.34 | 0.05 | -0.01 | 3.15 | 3.23 | 3.13 | -0.09 | 0.07 | 0.00 | 1.135 | 1.397 | 177.05 | 30.3 |
| 13.0 | -0.52 | -1.02 | -1.00 | 0.24 | 0.05 | 0.02 | 2.47 | 2.96 | 3.00 | -0.12 | 0.01 | 0.01 | 1.022 | 1.375 | 181.23 | 31.5 |
| 13.5 | -0.30 | -1.12 | -0.85 | 0.30 | 0.03 | 0.05 | 2.07 | 2.10 | 2.28 | 0.06 | 0.05 | 0.01 | 0.872 | 1.232 | 168.63 | 30.8 |
| 14.0 | -0.40 | -0.80 | -0.82 | 0.19 | 0.09 | 0.03 | 1.97 | 1.75 | 1.88 | 0.19 | -0.02 | 0.01 | 0.810 | 1.153 | 163.63 | 30.2 |
| 14.5 | -0.23 | -0.71 | -0.68 | 0.13 | 0.05 | 0.04 | 1.76 | 1.56 | 1.56 | 0.16 | 0.05 | 0.02 | 0.766 | 1.062 | 156.01 | 28.5 |
| 15.0 | -0.34 | -0.68 | -0.59 | 0.09 | 0.04 | 0.00 | 1.66 | 1.37 | 1.38 | 0.15 | 0.04 | 0.01 | 0.716 | 1.025 | 155.82 | 28.9 |
| 15.5 | -0.36 | -0.57 | -0.51 | 0.04 | 0.02 | 0.04 | 1.40 | 1.08 | 1.17 | 0.13 | 0.04 | 0.00 | 0.643 | 0.947 | 148.70 | 29.1 |
| 16.0 | -0.31 | -0.37 | -0.39 | 0.05 | 0.00 | 0.01 | 1.26 | 1.03 | 1.02 | 0.08 | 0.03 | 0.04 | 0.634 | 0.870 | 141.05 | 26.3 |
| 16.5 | -0.26 | -0.34 | -0.31 | 0.04 | 0.01 | 0.01 | 1.12 | 0.90 | 0.99 | 0.06 | -0.02 | 0.01 | 0.610 | 0.822 | 137.53 | 25.6 |
| 17.0 | -0.17 | -0.23 | -0.21 | 0.09 | 0.03 | 0.01 | 0.95 | 0.79 | 0.83 | 0.07 | 0.01 | 0.01 | 0.583 | 0.737 | 127.06 | 23.9 |
| 17.5 | -0.09 | -0.13 | -0.15 | 0.03 | 0.03 | 0.02 | 0.91 | 0.74 | 0.79 | 0.09 | 0.03 | 0.01 | 0.591 | 0.689 | 122.15 | 21.7 |
| 18.0 | -0.05 | -0.09 | -0.09 | 0.04 | 0.01 | 0.00 | 0.83 | 0.69 | 0.70 | 0.08 | 0.03 | 0.01 | 0.576 | 0.641 | 116.86 | 20.7 |
| 18.5 | 0.00 | -0.03 | -0.01 | 0.02 | 0.01 | 0.01 | 0.75 | 0.63 | 0.65 | 0.10 | 0.05 | 0.01 | 0.577 | 0.588 | 110.18 | 18.9 |
| 19.0 | 0.07 | 0.03 | 0.02 | 0.00 | -0.01 | 0.01 | 0.75 | 0.57 | 0.61 | 0.08 | 0.03 | 0.01 | 0.587 | 0.551 | 106.19 | 17.0 |
| 19.5 | 0.05 | 0.09 | 0.06 | 0.01 | 0.00 | 0.01 | 0.69 | 0.53 | 0.57 | 0.07 | 0.01 | 0.01 | 0.577 | 0.518 | 102.29 | 16.3 |
| 20.0 | 0.15 | 0.17 | 0.15 | -0.01 | 0.02 | 0.01 | 0.60 | 0.48 | 0.50 | 0.06 | 0.02 | 0.02 | 0.594 | 0.443 | 89.81 | 13.2 |
| 20.5 | 0.13 | 0.18 | 0.16 | -0.02 | 0.00 | 0.00 | 0.63 | 0.57 | 0.54 | 0.06 | 0.03 | 0.01 | 0.615 | 0.472 | 97.98 | 13.1 |
| 21.0 | 0.16 | 0.21 | 0.20 | -0.01 | 0.00 | -0.01 | 0.61 | 0.55 | 0.54 | 0.06 | 0.02 | 0.01 | 0.628 | 0.452 | 96.22 | 12.0 |
| 21.5 | 0.16 | 0.23 | 0.25 | 0.01 | 0.00 | -0.01 | 0.73 | 0.67 | 0.62 | 0.04 | 0.02 | 0.01 | 0.679 | 0.496 | 108.12 | 11.4 |
| 22.0 | 0.09 | 0.15 | 0.16 | -0.04 | -0.01 | -0.01 | 0.55 | 0.53 | 0.51 | 0.05 | 0.02 | 0.00 | 0.584 | 0.456 | 101.57 | 14.0 |
| 22.5 | 0.12 | 0.17 | 0.16 | -0.02 | 0.00 | 0.00 | 0.45 | 0.44 | 0.46 | 0.03 | 0.01 | 0.01 | 0.559 | 0.401 | 91.44 | 13.7 |
| 23.0 | 0.10 | 0.13 | 0.13 | -0.02 | 0.00 | 0.00 | 0.34 | 0.30 | 0.31 | 0.02 | 0.01 | 0.01 | 0.478 | 0.330 | 76.88 | 16.6 |
| 23.5 | 0.20 | 0.23 | 0.23 | -0.02 | 0.00 | 0.00 | 0.29 | 0.26 | 0.27 | 0.02 | 0.01 | 0.01 | 0.533 | 0.257 | 61.20 | 11.8 |
| 24.0 | 0.25 | 0.28 | 0.28 | -0.02 | -0.01 | -0.01 | 0.28 | 0.24 | 0.27 | 0.02 | 0.01 | 0.01 | 0.567 | 0.230 | 55.85 | 9.6 |
| 24.5 | 0.28 | 0.31 | 0.29 | -0.02 | -0.01 | 0.00 | 0.25 | 0.23 | 0.23 | 0.01 | 0.01 | 0.00 | 0.581 | 0.205 | 50.93 | 8.6 |
| 25.0 | 0.31 | 0.34 | 0.33 | -0.02 | 0.00 | -0.01 | 0.22 | 0.23 | 0.23 | 0.01 | 0.00 | 0.00 | 0.601 | 0.188 | 47.55 | 7.5 |

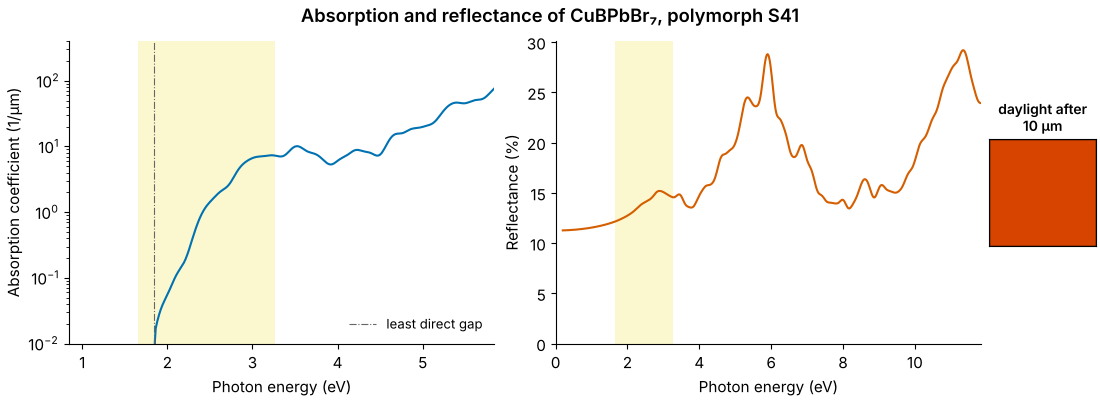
The absorption coefficient of the mean permittivity (left), and the reflectance face on as a mean over polarisations, smoothed by 0.05 eV (middle), moved up by 0.71 eV to HSE06's gap. Yellow marks the visible range. The square is the colour of daylight after 10 µm of the crystal, with no loss to reflection.

Daylight that has passed 10 µm of the crystal has the CIELAB coordinates L* 50, a* 55, b* 86, which is orange. With no shift it has L* 0, a* 0, b* 0, which is black. Daylight and the eye are the CIE's standards, D65 and the observer of 1931.

These are the most prominent peaks of the mean ε₂ between bands below 12 eV, after smoothing by 0.1 eV. The shares are those of the transitions within 0.25 eV of each, by the shells on which they start and end.

| Energy (eV) | ε₂ | Largest shares |
| --- | --- | --- |
| 3.50 | 1.09 | Br p → Cu d 55% and Br p → Br p 32% |
| 5.90 | 6.16 | Br p → Pb p 35%, Br p → Br p 24% and Br p → B p 17% |
| 10.86 | 4.86 | Br p → Br d 25% and Br p → Br p 22% |

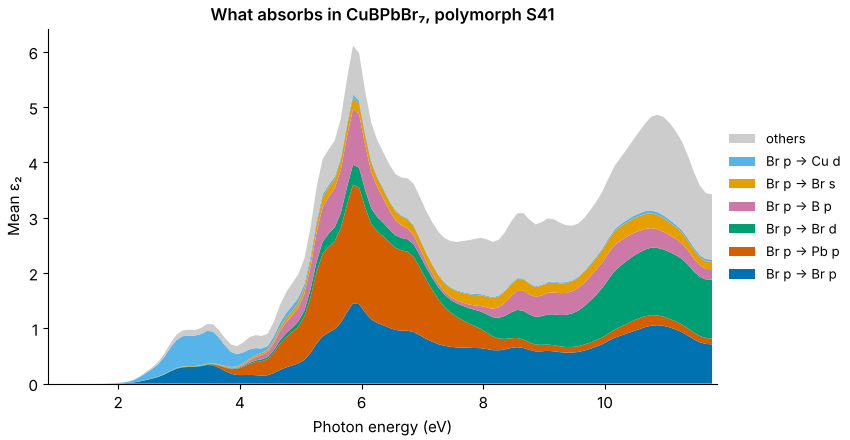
The mean ε₂, moved up by 0.71 eV to HSE06's gap, smoothed by 0.1 eV and split by the shells on which its transitions start and end. The shares are those at the coarser mesh's points, by the states' weights in the atoms' spheres.

#### Energy loss and films

A fast electron loses energy in proportion to −Im(1/ε), which peaks at a plasmon, where ε₁ passes through zero. A peak at which ε₁ stays far from zero comes from transitions between bands, and the main plasmon can lie above the range shown. Local fields, which are left out, move such peaks, and transitions above 30 eV count here only by their static part. The curve is highest near the end of its range, and isn't reliable there, since local fields can damp such a rise strongly and the calculated bands are running out.

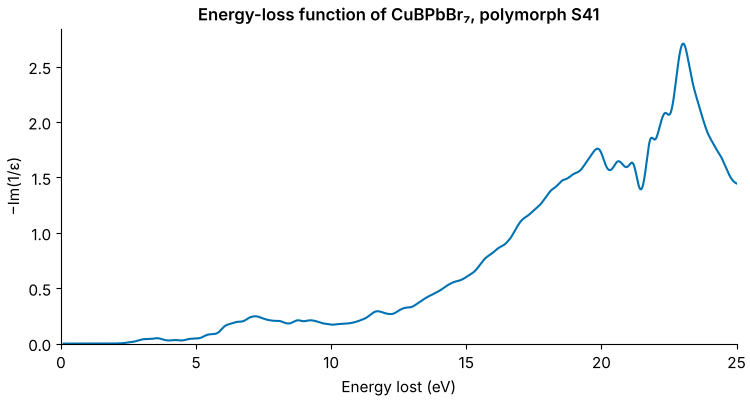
The loss function of the mean permittivity, as fast electrons would see it at small angles, moved up by 0.71 eV to HSE06's gap, smoothed by 0.1 eV.

| Peak (eV) | −Im(1/ε) | ε₁ there | ε₂ there |
| --- | --- | --- | --- |
| 19.86 | 1.76 | 0.11 | 0.54 |
| 23.02 | 2.71 | 0.12 | 0.31 |

A free-standing film of thickness d passes the share |(1 − r²) e^(iδ) / (1 − r² e^(2iδ))|² of the light, with r = (√ε − 1)/(√ε + 1) and δ = 2π √ε d/λ. The table gives it in %, for the mean permittivity.

| Wavelength (nm) | 50 nm | 200 nm | 1000 nm |
| --- | --- | --- | --- |
| 193 | 2.3 | 0.0 | 0.0 |
| 248 | 28.0 | 1.3 | 0.0 |
| 355 | 41.2 | 9.9 | 0.0 |
| 405 | 43.7 | 18.5 | 0.1 |
| 486 | 53.1 | 57.8 | 14.3 |
| 589 | 63.5 | 58.9 | 68.9 |
| 656 | 68.0 | 71.7 | 61.8 |
| 1064 | 83.9 | 78.8 | 86.7 |
| 1550 | 91.5 | 63.2 | 65.9 |
| 2500 | 96.5 | 70.7 | 66.3 |

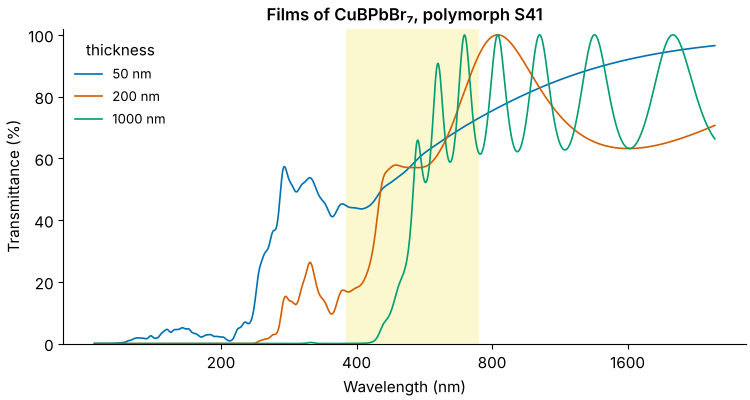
The transmittance of free-standing films of fine grains, with their interference fringes, moved up by 0.71 eV to HSE06's gap. Yellow marks the visible range.

#### Refractive index

Under the gap the principal indices are the roots of the tensor's eigenvalues, and the birefringence is the greatest less the least. The lattice's part, which lowers the index in the infrared, is left out.

| Wavelength (nm) | Least | Middle | Greatest | Mean | Birefringence |
| --- | --- | --- | --- | --- | --- |
| 1064 | 1.929 | 2.060 | 2.120 | 2.036 | 0.191 |
| 1550 | 1.919 | 2.044 | 2.101 | 2.022 | 0.182 |
| 2500 | 1.914 | 2.036 | 2.091 | 2.014 | 0.177 |
| 5000 | 1.912 | 2.033 | 2.087 | 2.011 | 0.175 |

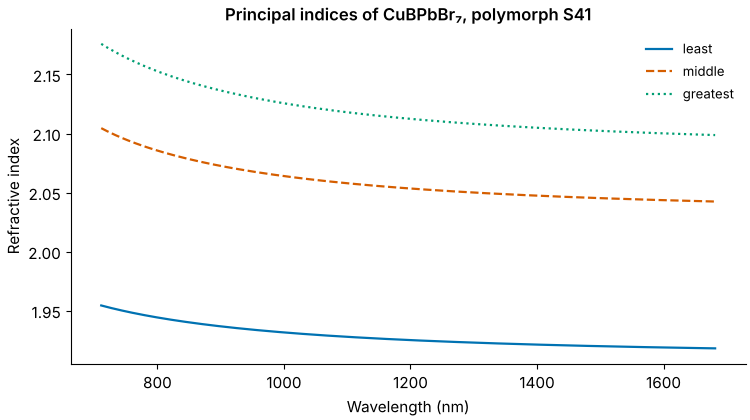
The three principal refractive indices where the crystal doesn't absorb by direct transitions, moved up by 0.71 eV to HSE06's gap. The lattice's part is left out.

Up to 1.38 eV the mean permittivity fits Sellmeier's form n² = 2.8343 + 1.2086 λ²/(λ² − 0.09497), with λ in µm, and misses by 3.9e-05 as a root mean square. From it come the group index, n − λ dn/dλ, and the dispersion of the group velocity, λ³/(2πc²) d²n/dλ². The lattice's part, which turns the dispersion negative in the infrared, is left out.

| Wavelength (nm) | Index | Group index | Dispersion (fs²/mm) |
| --- | --- | --- | --- |
| 1064 | 2.038 | 2.097 | 373 |
| 1550 | 2.023 | 2.049 | 221 |
| 2500 | 2.015 | 2.025 | 127 |

#### As a solar absorber

A film of thickness d with a mirror behind it absorbs the share 1 − exp(−2αd) of each energy in the standard spectrum AM1.5G (ASTM G173, 1000 W/m²), which gives its short-circuit current J. Its dark current is taken as the emission of a perfect absorber with its gap of 1.7653 eV, without spin–orbit coupling, at 300 K: J₀ = 2πq (kT)³ (x² + 2x + 2) exp(−x)/(h³c²) = 2.90e-24 mA/cm², with q the electron's charge and x the gap over kT. So a weak edge lowers the current, and isn't allowed to raise the open-circuit voltage, V = kT ln(J/J₀ + 1)/q. The efficiency is the greatest power on the diode's curve, J × V × the fill factor, over the sunlight's. All the sunlight above the gap would give 20.6 mA/cm² and 27.8%, which is Shockley and Queisser's limit. Defects, reflection and transport are left out.

| Thickness (nm) | J (mA/cm²) | Share of the light above the gap (%) | V (V) | Fill factor | Efficiency (%) |
| --- | --- | --- | --- | --- | --- |
| 50 | 2.43 | 12 | 1.424 | 0.910 | 3.2 |
| 100 | 3.99 | 19 | 1.437 | 0.911 | 5.2 |
| 200 | 5.84 | 28 | 1.447 | 0.912 | 7.7 |
| 500 | 8.29 | 40 | 1.456 | 0.912 | 11.0 |
| 1000 | 10.02 | 49 | 1.461 | 0.912 | 13.3 |
| 2000 | 11.69 | 57 | 1.465 | 0.912 | 15.6 |
| 5000 | 14.02 | 68 | 1.469 | 0.913 | 18.8 |

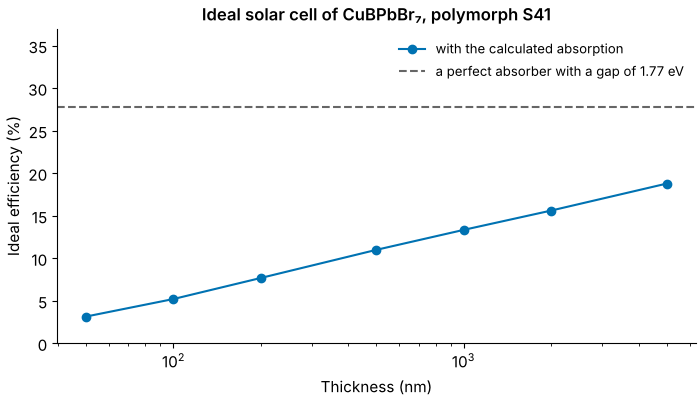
An ideal solar cell's efficiency against the film's thickness, with two passes of the light and a perfect absorber's dark current.

#### Error bars

Each value was found again from the coarser mesh's spectrum, and with the gap raised by its own error bar. Its error bar is the root of the sum of the two changes' squares. That covers the sampling of the Brillouin zone alone. The last column has each value with r²SCAN+rVV10+U's own gap, and so shows how much it hangs on the functional. Neither covers excitons, local fields or the lattice's motion.

|  | Finer mesh | Coarser mesh | Gap raised by its error bar | ± | With no shift |
| --- | --- | --- | --- | --- | --- |
| Mean electronic permittivity after the shift | 4.043 | 4.042 | 4.042 | 0.001 | 4.390 |
| Least principal permittivity | 3.652 | 3.650 | 3.651 | 0.003 | 3.913 |
| Greatest principal permittivity | 4.349 | 4.350 | 4.347 | 0.002 | 4.769 |
| Mean index at 1064 nm | 2.0365 | 2.0363 | 2.0361 | 0.0004 | – |
| Birefringence at 1064 nm without local fields | 0.1914 | 0.1924 | 0.1913 | 0.0010 | – |
| Energy at which absorption first reaches 1 per µm (eV) | 2.415 | 2.417 | 2.417 | 0.003 | 1.790 |
| Absorption 0.5 eV above the least direct gap (1/µm) | 0.61 | 0.58 | 0.61 | 0.03 | 0.42 |
| Absorption 1 eV above the least direct gap (1/µm) | 4.62 | 4.17 | 4.62 | 0.45 | 3.41 |
| Ideal solar efficiency of a 500 nm film (%) | 11.00 | 10.94 | 10.97 | 0.06 | 15.15 |
| Ideal solar efficiency of a 2 µm film (%) | 15.62 | 15.50 | 15.58 | 0.12 | 20.20 |
| Solar limit of a perfect absorber with the same gap (%) | 27.82 | 27.82 | 27.76 | 0.06 | 31.95 |
| Reflectance at 589 nm (%) | 12.97 | 12.97 | 12.96 | 0.01 | 15.66 |

The error bar of HSE06's gaps is the 0.0030 eV between its two meshes, and covers the mesh alone.

#### Limits

The least gap is 0.08 eV under the least direct one, and absorption between the two, which needs a phonon, a turned spin or both, is left out.

HSE06's own direct gap is as low as 1.81 eV at its few points, so the single shift's 1.84 eV is too high.

The shift rests on HSE06. Another hybrid can give another gap, which the error bars don't cover.

Local fields differ between the axes, so they can change the birefringence by far more than its error bar here. A self-consistent response to a field includes them, and this spectrum doesn't.

Gaussians at a few k-points give the absorption just above the edge as separate bumps, and what they spill under the least direct gap is cut from ε₂ but kept in ε₁. So the onset and any thin film's efficiency are rough.

Transitions within an open shell (d–d or f–f), which are weak but can set a crystal's colour, aren't described by independent electrons. Nor are the multiplets and the pull of a hole left in such a shell, so an edge that starts on one is rough.

HSE06's gap may not have fully settled, since a run with more cycles gives a slightly different one. The error bars don't cover that.



Further known sources of error: the limited number of empty bands; the electrons' incomplete convergence.

## Carrier masses of CuBPbBr7 (S41)

The bands are VASP's, in r²SCAN, with a Hubbard U where the polymorph has one.

The values are those of state S41, which stands for the polymorph.

### The bands

The cell, in Å, is the one relaxed in r²SCAN+rVV10, with 20 atoms. Tensors below are in its Cartesian frame, directions in square brackets are the nearest short multiples of its vectors, within 8°, and k-points are fractions of its reciprocal vectors.

```
    4.2161     0.0064    -0.0022
    0.5395     6.0757    -0.0036
    1.1010     2.4062    23.6007
```

The density was found in r²SCAN+U without spin–orbit coupling, in VASP, with plane waves to 500 eV on a 6×4×2 mesh. rVV10, which serves the forces, is left out. U − J is 3.1 eV on Cu d, as fixed by matching HSE06's moment in this compound. The moments were started parallel, as in the lowest of the calculated orders that fit this cell, and the cell ended with 2.0 μB. That state is kept at every temperature. That parts the two spins' edges by 11 meV for holes and over 1.2 eV for electrons. Once heat disorders the moments both spins would count alike, which can double a band's effective density of states and add up to (k/e) ln 2 to the size of its Seebeck coefficient.

VASP printed these iterations, with the energy, its change and the residuals:

```
       N       E                     dE             d eps       ncg     rms          rms(c)
DAV:   1     0.261917096220E+04    0.26192E+04   -0.75917E+04 14556   0.171E+03
DAV:   2     0.242337746809E+03   -0.23768E+04   -0.22341E+04 15096   0.668E+02
DAV:   3    -0.301961286721E+03   -0.54430E+03   -0.51214E+03 21736   0.421E+02
DAV:   4    -0.379410846826E+03   -0.77450E+02   -0.75054E+02 24192   0.185E+02
DAV:   5    -0.383939890357E+03   -0.45290E+01   -0.44378E+01 23224   0.642E+01
DAV:   6    -0.384314577103E+03   -0.37469E+00   -0.36970E+00 23112   0.146E+01    0.133E+01
DAV:   7    -0.345371312080E+03    0.38943E+02   -0.27571E+01 19176   0.105E+02    0.756E+00
DAV:   8    -0.345126852840E+03    0.24446E+00   -0.24541E+00 23096   0.146E+01    0.558E+00
DAV:   9    -0.344927717927E+03    0.19913E+00   -0.13497E+00 20608   0.125E+01    0.282E+00
DAV:  10    -0.345043458074E+03   -0.11574E+00   -0.71187E-01 23048   0.160E+01    0.124E+00
DAV:  11    -0.345060914372E+03   -0.17456E-01   -0.11098E-01 21808   0.278E+00    0.104E+00
DAV:  12    -0.345055185304E+03    0.57291E-02   -0.73869E-02 20352   0.744E+00    0.395E-01
DAV:  13    -0.345058892286E+03   -0.37070E-02   -0.23969E-02 21608   0.229E+00    0.225E-01
DAV:  14    -0.345058854092E+03    0.38194E-04   -0.68677E-03 21080   0.191E+00    0.954E-02
DAV:  15    -0.345058823527E+03    0.30565E-04   -0.98613E-04 20080   0.279E-01    0.459E-02
DAV:  16    -0.345058744591E+03    0.78936E-04   -0.32628E-04 16632   0.150E-01    0.222E-02
DAV:  17    -0.345058708338E+03    0.36253E-04   -0.53863E-05 10024   0.131E-01    0.120E-02
DAV:  18    -0.345058674060E+03    0.34278E-04   -0.70431E-05 10096   0.152E-01    0.809E-03
DAV:  19    -0.345058665696E+03    0.83643E-05   -0.10343E-04 10584   0.122E-01    0.548E-03
DAV:  20    -0.345058662532E+03    0.31640E-05   -0.67758E-05  9512   0.109E-01    0.424E-03
DAV:  21    -0.345058670034E+03   -0.75022E-05   -0.83166E-05  9928   0.871E-02    0.338E-03
DAV:  22    -0.345058671227E+03   -0.11929E-05   -0.17484E-05  8064   0.611E-02
   1 F= -.34505867E+03 E0= -.34505867E+03  d E =-.109760E-50  mag=     2.0000
```

Transport needs the bands' slopes within a few kT of each edge, which a uniform mesh smooths over where a valley is narrow. So the levels were found on a 10×8×2 mesh, and its spacing was then halved, up to three times, wherever a band bends sharply near an edge. That gave 346 distinct k-points, 84 of them on the uniform mesh. 31 valence and 2 conduction levels come within 1.2 eV of the edges, and BoltzTraP2 fitted each by a Fourier series that reaches 89 Å in real space. The density, the levels and the fit took 6709 s on 16 CPUs (AMD EPYC).

These are the levels in eV that VASP returned at the 160 k-points that come nearest to either edge, with the nearest first. V1 is the highest valence level and C1 the lowest conduction level.

| k | V3 | V2 | V1 | C1 | C2 |
| --- | --- | --- | --- | --- | --- |
| (0, 0, 0) | −0.2257 | −0.2244 | −0.2148 | 1.1662 | 1.4370 |
| (0.5, 0, 0) | −0.7340 | −0.7308 | −0.7205 | 0.8402 | 0.8896 |
| (0.45, −0.062, 0) | −0.7402 | −0.6988 | −0.6835 | 0.8403 | 0.8922 |
| (0.45, −0.062, −0.25) | −0.7300 | −0.6965 | −0.6959 | 0.8403 | 0.8921 |
| (0.5, 0, 0.25) | −0.7313 | −0.7311 | −0.7118 | 0.8404 | 0.8896 |
| (0.5, 0, 0.5) | −0.7279 | −0.7263 | −0.7073 | 0.8405 | 0.8896 |
| (0.45, −0.062, 0.25) | −0.7465 | −0.6987 | −0.6723 | 0.8405 | 0.8922 |
| (0.45, −0.062, 0.5) | −0.7342 | −0.6957 | −0.6816 | 0.8405 | 0.8922 |
| (0, 0, 0.25) | −0.2260 | −0.2254 | −0.2154 | 1.1662 | 1.4370 |
| (0, 0, 0.5) | −0.2266 | −0.2263 | −0.2158 | 1.1662 | 1.4370 |
| (0.4, −0.125, 0) | −0.7278 | −0.6439 | −0.6262 | 0.8420 | 0.8994 |
| (0.4, −0.125, −0.25) | −0.7122 | −0.6411 | −0.6411 | 0.8420 | 0.8994 |
| (0.4, −0.125, 0.5) | −0.7174 | −0.6420 | −0.6349 | 0.8421 | 0.8994 |
| (0.4, −0.125, 0.25) | −0.7373 | −0.6448 | −0.6217 | 0.8421 | 0.8995 |
| (0.05, 0.062, 0) | −0.2319 | −0.2304 | −0.2181 | 1.1679 | 1.4345 |
| (0.05, 0.062, 0.25) | −0.2322 | −0.2312 | −0.2181 | 1.1679 | 1.4345 |
| (0.05, 0.062, 0.5) | −0.2328 | −0.2325 | −0.2186 | 1.1679 | 1.4345 |
| (0.05, 0.062, −0.25) | −0.2321 | −0.2320 | −0.2187 | 1.1679 | 1.4345 |
| (0.35, −0.125, −0.25) | −0.7140 | −0.5787 | −0.5783 | 0.8444 | 0.8956 |
| (0.35, −0.125, 0) | −0.7284 | −0.5806 | −0.5694 | 0.8445 | 0.8956 |
| (0.35, −0.125, 0.25) | −0.7306 | −0.5815 | −0.5682 | 0.8445 | 0.8957 |
| (0.35, −0.125, 0.5) | −0.7147 | −0.5796 | −0.5769 | 0.8445 | 0.8956 |
| (0, 0.5, 0) | −0.3193 | −0.3183 | −0.3171 | 0.8447 | 0.9000 |
| (0, 0.5, 0.5) | −0.3193 | −0.3184 | −0.3170 | 0.8447 | 0.9000 |
| (0, 0.5, 0.25) | −0.3193 | −0.3183 | −0.3171 | 0.8447 | 0.9000 |
| (0.05, −0.438, 0) | −0.3297 | −0.3132 | −0.3122 | 0.8454 | 0.9005 |
| (0.05, −0.438, 0.25) | −0.3290 | −0.3131 | −0.3131 | 0.8454 | 0.9006 |
| (0.05, −0.438, 0.5) | −0.3292 | −0.3130 | −0.3127 | 0.8454 | 0.9005 |
| (0.05, −0.438, −0.25) | −0.3299 | −0.3132 | −0.3119 | 0.8454 | 0.9005 |
| (0.4, −0.062, −0.25) | −0.7309 | −0.6471 | −0.6461 | 0.8455 | 0.8943 |
| (0.4, −0.062, 0) | −0.7436 | −0.6489 | −0.6365 | 0.8456 | 0.8943 |
| (0.4, −0.062, 0.5) | −0.7347 | −0.6468 | −0.6392 | 0.8456 | 0.8943 |
| (0.4, −0.062, 0.25) | −0.7518 | −0.6495 | −0.6301 | 0.8457 | 0.8944 |
| (0.3, −0.188, 0) | −0.6899 | −0.4952 | −0.4884 | 0.8463 | 0.9014 |
| (0.3, −0.188, 0.25) | −0.6882 | −0.4959 | −0.4897 | 0.8463 | 0.9014 |
| (0.3, −0.188, 0.5) | −0.6778 | −0.4951 | −0.4946 | 0.8463 | 0.9013 |
| (0.3, −0.188, −0.25) | −0.6790 | −0.4945 | −0.4932 | 0.8463 | 0.9013 |
| (0.35, −0.188, 0) | −0.6988 | −0.5697 | −0.5566 | 0.8472 | 0.9108 |
| (0.35, −0.188, 0.5) | −0.6788 | −0.5690 | −0.5671 | 0.8472 | 0.9107 |
| (0.35, −0.188, −0.25) | −0.6779 | −0.5681 | −0.5665 | 0.8472 | 0.9107 |
| (0.35, −0.188, 0.25) | −0.7001 | −0.5706 | −0.5572 | 0.8473 | 0.9108 |
| (0.1, −0.375, 0) | −0.3692 | −0.3068 | −0.3059 | 0.8483 | 0.9025 |
| (0.1, −0.375, 0.5) | −0.3686 | −0.3066 | −0.3066 | 0.8483 | 0.9025 |
| (0.1, −0.375, 0.25) | −0.3687 | −0.3066 | −0.3065 | 0.8483 | 0.9025 |
| (0.1, −0.375, −0.25) | −0.3691 | −0.3067 | −0.3060 | 0.8483 | 0.9025 |
| (0.45, 0, 0) | −0.7410 | −0.6981 | −0.6896 | 0.8485 | 0.8982 |
| (0.45, 0, −0.25) | −0.7283 | −0.6959 | −0.6955 | 0.8486 | 0.8982 |
| (0.45, 0, 0.25) | −0.7480 | −0.6976 | −0.6791 | 0.8487 | 0.8982 |
| (0.45, 0, 0.5) | −0.7352 | −0.6953 | −0.6828 | 0.8487 | 0.8983 |
| (0.1, −0.438, 0.5) | −0.3459 | −0.2730 | −0.2729 | 0.8493 | 0.9116 |
| (0.25, −0.25, 0) | −0.6102 | −0.4040 | −0.4007 | 0.8493 | 0.9083 |
| (0.25, −0.25, 0.25) | −0.6088 | −0.4042 | −0.4022 | 0.8493 | 0.9082 |
| (0.25, −0.25, 0.5) | −0.6052 | −0.4042 | −0.4041 | 0.8493 | 0.9081 |
| (0.25, −0.25, −0.25) | −0.6069 | −0.4040 | −0.4027 | 0.8493 | 0.9081 |
| (0.1, −0.438, 0) | −0.3466 | −0.2731 | −0.2722 | 0.8494 | 0.9116 |
| (0.1, −0.438, 0.25) | −0.3461 | −0.2730 | −0.2729 | 0.8494 | 0.9116 |
| (0.1, −0.438, −0.25) | −0.3465 | −0.2732 | −0.2722 | 0.8494 | 0.9116 |
| (0.15, −0.375, 0.25) | −0.3999 | −0.2845 | −0.2844 | 0.8494 | 0.9115 |
| (0.15, −0.375, 0.5) | −0.3994 | −0.2846 | −0.2846 | 0.8494 | 0.9115 |
| (0.15, −0.375, −0.25) | −0.3999 | −0.2847 | −0.2840 | 0.8494 | 0.9115 |
| (0.15, −0.375, 0) | −0.4002 | −0.2846 | −0.2838 | 0.8495 | 0.9115 |
| (0.2, −0.312, 0) | −0.4997 | −0.3284 | −0.3269 | 0.8504 | 0.9117 |
| (0.2, −0.312, 0.25) | −0.4990 | −0.3283 | −0.3279 | 0.8504 | 0.9116 |
| (0.2, −0.312, 0.5) | −0.4980 | −0.3286 | −0.3285 | 0.8504 | 0.9115 |
| (0.2, −0.312, −0.25) | −0.4989 | −0.3286 | −0.3276 | 0.8504 | 0.9116 |
| (0.1, 0.125, 0.25) | −0.2510 | −0.2495 | −0.2270 | 1.1725 | 1.4274 |
| (0.5, 0.062, 0) | −0.7260 | −0.7199 | −0.7144 | 0.8522 | 0.9070 |
| (0.05, 0.5, 0) | −0.3398 | −0.2830 | −0.2821 | 0.8523 | 0.9130 |
| (0.05, 0.5, 0.25) | −0.3390 | −0.2830 | −0.2829 | 0.8523 | 0.9130 |
| (0.05, 0.5, 0.5) | −0.3392 | −0.2829 | −0.2826 | 0.8523 | 0.9129 |
| (0.05, 0.5, −0.25) | −0.3400 | −0.2831 | −0.2817 | 0.8523 | 0.9129 |
| (0.5, 0.062, 0.25) | −0.7284 | −0.7237 | −0.7106 | 0.8523 | 0.9070 |
| (0.5, 0.062, −0.25) | −0.7257 | −0.7248 | −0.6998 | 0.8523 | 0.9071 |
| (0.1, 0.125, 0.5) | −0.2514 | −0.2514 | −0.2272 | 1.1725 | 1.4274 |
| (0.5, 0.062, 0.5) | −0.7227 | −0.7197 | −0.7034 | 0.8524 | 0.9071 |
| (0.1, 0.125, 0) | −0.2508 | −0.2495 | −0.2274 | 1.1725 | 1.4274 |
| (0.1, 0.125, −0.25) | −0.2515 | −0.2511 | −0.2275 | 1.1725 | 1.4274 |
| (0.15, 0.5, 0) | −0.3516 | −0.2292 | −0.2283 | 0.9286 | 0.9924 |
| (0.15, 0.5, −0.25) | −0.3513 | −0.2294 | −0.2283 | 0.9286 | 0.9925 |
| (0.15, −0.312, 0) | −0.4465 | −0.3149 | −0.3142 | 0.8535 | 0.9062 |
| (0.15, −0.312, 0.25) | −0.4461 | −0.3148 | −0.3146 | 0.8535 | 0.9062 |
| (0.15, −0.312, 0.5) | −0.4458 | −0.3149 | −0.3148 | 0.8535 | 0.9062 |
| (0.15, −0.312, −0.25) | −0.4463 | −0.3149 | −0.3145 | 0.8535 | 0.9062 |
| (0.15, 0.5, 0.25) | −0.3501 | −0.2291 | −0.2290 | 0.9286 | 0.9924 |
| (0.15, 0.5, 0.5) | −0.3497 | −0.2292 | −0.2291 | 0.9286 | 0.9924 |
| (0.15, 0.438, −0.25) | −0.3487 | −0.2313 | −0.2301 | 1.0118 | 1.0535 |
| (0.3, −0.25, 0) | −0.6469 | −0.4764 | −0.4693 | 0.8553 | 0.9244 |
| (0.3, −0.25, 0.5) | −0.6276 | −0.4764 | −0.4763 | 0.8553 | 0.9242 |
| (0.3, −0.25, 0.25) | −0.6410 | −0.4769 | −0.4716 | 0.8553 | 0.9244 |
| (0.3, −0.25, −0.25) | −0.6315 | −0.4759 | −0.4739 | 0.8553 | 0.9242 |
| (0.05, 0, 0) | −0.2419 | −0.2353 | −0.2303 | 1.1601 | 1.4175 |
| (0.15, 0.438, 0) | −0.3486 | −0.2312 | −0.2303 | 1.0118 | 1.0535 |
| (0.15, 0.438, 0.25) | −0.3460 | −0.2311 | −0.2310 | 1.0118 | 1.0534 |
| (0.15, 0.438, 0.5) | −0.3462 | −0.2311 | −0.2310 | 1.0118 | 1.0534 |
| (0.15, 0.125, 0) | −0.2849 | −0.2844 | −0.2318 | 1.1737 | 1.4227 |
| (0.15, 0.125, 0.25) | −0.2850 | −0.2830 | −0.2318 | 1.1737 | 1.4227 |
| (0.15, 0.125, 0.5) | −0.2852 | −0.2843 | −0.2319 | 1.1737 | 1.4227 |
| (0.15, 0.125, −0.25) | −0.2858 | −0.2852 | −0.2319 | 1.1737 | 1.4227 |
| (0, 0.062, 0) | −0.2533 | −0.2364 | −0.2320 | 1.1578 | 1.4078 |
| (0.1, 0.062, 0) | −0.2501 | −0.2493 | −0.2320 | 1.1657 | 1.4223 |
| (0.1, 0.062, 0.25) | −0.2504 | −0.2488 | −0.2321 | 1.1657 | 1.4223 |
| (0.05, 0, 0.25) | −0.2406 | −0.2357 | −0.2323 | 1.1601 | 1.4175 |
| (0.1, 0.062, −0.25) | −0.2508 | −0.2503 | −0.2324 | 1.1656 | 1.4223 |
| (0, 0.438, 0) | −0.3493 | −0.3055 | −0.3048 | 0.8576 | 0.9149 |
| (0, 0.438, 0.25) | −0.3484 | −0.3056 | −0.3054 | 0.8576 | 0.9149 |
| (0, 0.438, 0.5) | −0.3492 | −0.3055 | −0.3047 | 0.8576 | 0.9149 |
| (0, 0.438, −0.25) | −0.3499 | −0.3056 | −0.3040 | 0.8576 | 0.9150 |
| (0.45, −0.125, 0) | −0.7149 | −0.6920 | −0.6676 | 0.8576 | 0.9195 |
| (0.45, −0.125, −0.25) | −0.7022 | −0.6892 | −0.6881 | 0.8576 | 0.9195 |
| (0.1, 0.062, 0.5) | −0.2506 | −0.2503 | −0.2325 | 1.1656 | 1.4223 |
| (0.45, −0.125, 0.25) | −0.7299 | −0.6921 | −0.6593 | 0.8577 | 0.9196 |
| (0.45, −0.125, 0.5) | −0.7131 | −0.6894 | −0.6735 | 0.8577 | 0.9195 |
| (0.05, 0, −0.25) | −0.2413 | −0.2355 | −0.2328 | 1.1601 | 1.4175 |
| (0.2, −0.25, 0) | −0.5471 | −0.3542 | −0.3531 | 0.8585 | 0.9096 |
| (0.2, −0.25, 0.5) | −0.5456 | −0.3544 | −0.3544 | 0.8585 | 0.9095 |
| (0, 0.062, 0.25) | −0.2532 | −0.2368 | −0.2336 | 1.1578 | 1.4078 |
| (0, 0.062, −0.25) | −0.2515 | −0.2370 | −0.2354 | 1.1578 | 1.4078 |
| (0.05, 0, 0.5) | −0.2390 | −0.2359 | −0.2359 | 1.1601 | 1.4175 |
| (0.25, −0.188, 0) | −0.6428 | −0.4252 | −0.4225 | 0.8612 | 0.9103 |
| (0.25, −0.188, 0.25) | −0.6420 | −0.4254 | −0.4234 | 0.8612 | 0.9103 |
| (0.25, −0.188, 0.5) | −0.6392 | −0.4254 | −0.4253 | 0.8612 | 0.9102 |
| (0.25, −0.188, −0.25) | −0.6400 | −0.4251 | −0.4244 | 0.8612 | 0.9102 |
| (0.2, 0.5, 0) | −0.3682 | −0.2385 | −0.2373 | 0.9969 | 1.0459 |
| (0, 0.062, 0.5) | −0.2512 | −0.2373 | −0.2373 | 1.1578 | 1.4078 |
| (0.2, 0.5, −0.25) | −0.3674 | −0.2386 | −0.2374 | 0.9969 | 1.0459 |
| (0.25, −0.312, 0) | −0.5493 | −0.3776 | −0.3743 | 0.8632 | 0.9354 |
| (0.25, −0.312, 0.25) | −0.5469 | −0.3777 | −0.3762 | 0.8632 | 0.9353 |
| (0.25, −0.312, 0.5) | −0.5428 | −0.3778 | −0.3777 | 0.8632 | 0.9352 |
| (0.25, −0.312, −0.25) | −0.5457 | −0.3776 | −0.3759 | 0.8632 | 0.9353 |
| (0.3, −0.125, 0) | −0.7040 | −0.5110 | −0.5055 | 0.8634 | 0.9106 |
| (0.3, −0.125, 0.5) | −0.6913 | −0.5109 | −0.5100 | 0.8634 | 0.9106 |
| (0.3, −0.125, 0.25) | −0.7020 | −0.5116 | −0.5057 | 0.8634 | 0.9107 |
| (0.3, −0.125, −0.25) | −0.6928 | −0.5103 | −0.5098 | 0.8634 | 0.9105 |
| (0.2, 0.5, 0.25) | −0.3657 | −0.2384 | −0.2383 | 0.9969 | 1.0458 |
| (0.2, 0.5, 0.5) | −0.3647 | −0.2384 | −0.2384 | 0.9969 | 1.0458 |
| (0.05, −0.375, 0) | −0.3468 | −0.3432 | −0.3429 | 0.8642 | 0.9180 |
| (0.05, −0.375, 0.25) | −0.3476 | −0.3434 | −0.3420 | 0.8642 | 0.9181 |
| (0.05, −0.375, 0.5) | −0.3474 | −0.3434 | −0.3421 | 0.8642 | 0.9180 |
| (0.05, −0.375, −0.25) | −0.3464 | −0.3432 | −0.3431 | 0.8642 | 0.9180 |
| (0.2, 0.438, −0.25) | −0.3578 | −0.2425 | −0.2413 | 1.0793 | 1.1249 |
| (0.15, 0.188, 0.5) | −0.2849 | −0.2843 | −0.2414 | 1.1787 | 1.4167 |
| (0.15, 0.188, 0.25) | −0.2845 | −0.2828 | −0.2415 | 1.1787 | 1.4167 |
| (0.2, 0.438, 0) | −0.3582 | −0.2426 | −0.2415 | 1.0793 | 1.1249 |
| (0.4, −0.188, 0) | −0.6880 | −0.6319 | −0.6111 | 0.8667 | 0.9351 |
| (0.4, −0.188, −0.25) | −0.6662 | −0.6300 | −0.6274 | 0.8667 | 0.9350 |
| (0.15, 0.188, −0.25) | −0.2856 | −0.2849 | −0.2416 | 1.1786 | 1.4167 |
| (0.4, −0.188, 0.25) | −0.6989 | −0.6324 | −0.6097 | 0.8668 | 0.9351 |
| (0.4, −0.188, 0.5) | −0.6725 | −0.6305 | −0.6247 | 0.8668 | 0.9350 |
| (0.15, 0.188, 0) | −0.2845 | −0.2840 | −0.2417 | 1.1786 | 1.4167 |
| (0.2, 0.438, 0.5) | −0.3539 | −0.2424 | −0.2424 | 1.0793 | 1.1249 |
| (0.1, 0.438, −0.25) | −0.3570 | −0.2438 | −0.2425 | 0.9415 | 0.9976 |
| (0.2, 0.438, 0.25) | −0.3543 | −0.2426 | −0.2425 | 1.0793 | 1.1249 |
| (0.35, −0.062, 0) | −0.7268 | −0.5909 | −0.5826 | 0.8677 | 0.9143 |
| (0.35, −0.062, 0.5) | −0.7133 | −0.5899 | −0.5864 | 0.8677 | 0.9143 |
| (0.35, −0.062, −0.25) | −0.7114 | −0.5896 | −0.5892 | 0.8677 | 0.9143 |
| (0.35, −0.062, 0.25) | −0.7321 | −0.5916 | −0.5798 | 0.8678 | 0.9143 |
| (0.1, 0.438, 0) | −0.3569 | −0.2436 | −0.2427 | 0.9415 | 0.9975 |
| (0.1, 0.438, 0.25) | −0.3551 | −0.2436 | −0.2434 | 0.9415 | 0.9975 |
| (0.1, 0.438, 0.5) | −0.3554 | −0.2436 | −0.2434 | 0.9415 | 0.9975 |
| (0.2, −0.375, 0) | −0.4388 | −0.2973 | −0.2957 | 0.8687 | 0.9408 |

BoltzTraP2 returned −0.2148 eV for the valence band's top and 0.8399 eV for the conduction band's bottom. Their difference is a gap of 1.055 eV, against 0.461 eV in the run that relaxed the cell, which had rVV10 and other settings, and no Hubbard term. The gap is left as it is, with no hybrid's correction.

A series can swing between its points, so 40 further k-points beside the edges were calculated and kept out of the fit:

| k | V1 calculated | V1 fitted | C1 calculated | C1 fitted |
| --- | --- | --- | --- | --- |
| (−0.003, 0.005, 0.035) | −0.2153 | −0.2152 | 1.1661 | 1.1660 |
| (0.016, −0.014, 0.026) | −0.2210 | −0.2199 | 1.1640 | 1.1640 |
| (0.01, 0.035, −0.096) | −0.2202 | −0.2190 | 1.1651 | 1.1651 |
| (0.041, −0.028, −0.176) | −0.2365 | −0.2393 | 1.1544 | 1.1545 |
| (−0.003, 0.005, −0.464) | −0.2164 | −0.2163 | 1.1660 | 1.1660 |
| (0.016, −0.014, −0.474) | −0.2236 | −0.2226 | 1.1640 | 1.1640 |
| (0.01, 0.035, 0.404) | −0.2213 | −0.2207 | 1.1651 | 1.1651 |
| (0.041, −0.028, 0.324) | −0.2385 | −0.2398 | 1.1543 | 1.1545 |
| (−0.003, −0.495, 0.035) | −0.3141 | −0.3165 | 0.8449 | 0.8449 |
| (0.016, 0.486, 0.026) | −0.3030 | −0.3088 | 0.8474 | 0.8474 |
| (0.01, −0.465, −0.096) | −0.3136 | −0.3135 | 0.8469 | 0.8469 |
| (0.041, 0.472, −0.176) | −0.2805 | −0.2818 | 0.8601 | 0.8600 |
| (0.097, 0.13, 0.035) | −0.2314 | −0.2300 | 1.1718 | 1.1717 |
| (0.116, 0.111, 0.026) | −0.2228 | −0.2243 | 1.1731 | 1.1731 |
| (0.11, 0.16, −0.096) | −0.2466 | −0.2419 | 1.1715 | 1.1715 |
| (0.141, 0.097, −0.176) | −0.2416 | −0.2374 | 1.1676 | 1.1676 |
| (0.097, 0.13, −0.464) | −0.2314 | −0.2304 | 1.1717 | 1.1717 |
| (0.116, 0.111, −0.474) | −0.2228 | −0.2238 | 1.1731 | 1.1731 |
| (0.11, 0.16, 0.404) | −0.2451 | −0.2406 | 1.1715 | 1.1715 |
| (0.141, 0.097, 0.324) | −0.2415 | −0.2374 | 1.1676 | 1.1676 |
| (0.197, −0.495, 0.035) | −0.2375 | −0.2377 | 0.9851 | 0.9851 |
| (0.216, 0.486, 0.026) | −0.2429 | −0.2425 | 1.0405 | 1.0401 |
| (0.21, −0.465, −0.096) | −0.2541 | −0.2545 | 0.9622 | 0.9626 |
| (0.241, 0.472, −0.176) | −0.2577 | −0.2599 | 1.0909 | 1.0929 |
| (0.397, −0.12, 0.035) | −0.6224 | −0.6224 | 0.8411 | 0.8411 |
| (0.416, −0.139, 0.026) | −0.6365 | −0.6363 | 0.8493 | 0.8494 |
| (0.41, −0.09, −0.096) | −0.6483 | −0.6489 | 0.8402 | 0.8404 |
| (0.441, −0.153, −0.176) | −0.6662 | −0.6683 | 0.8694 | 0.8702 |
| (0.397, −0.12, −0.464) | −0.6346 | −0.6345 | 0.8411 | 0.8411 |
| (0.416, −0.139, −0.474) | −0.6498 | −0.6497 | 0.8494 | 0.8495 |
| (0.41, −0.09, 0.404) | −0.6410 | −0.6414 | 0.8404 | 0.8405 |
| (0.441, −0.153, 0.324) | −0.6490 | −0.6494 | 0.8695 | 0.8703 |
| (0.497, 0.005, 0.035) | −0.7193 | −0.7200 | 0.8404 | 0.8404 |
| (−0.484, −0.014, 0.026) | −0.7158 | −0.7171 | 0.8430 | 0.8431 |
| (−0.49, 0.035, −0.096) | −0.7096 | −0.7127 | 0.8421 | 0.8420 |
| (−0.459, −0.028, −0.176) | −0.6894 | −0.6926 | 0.8560 | 0.8568 |
| (0.497, 0.005, −0.464) | −0.7073 | −0.7073 | 0.8407 | 0.8407 |
| (−0.484, −0.014, −0.474) | −0.7027 | −0.7040 | 0.8432 | 0.8434 |
| (−0.49, 0.035, 0.404) | −0.7102 | −0.7082 | 0.8422 | 0.8422 |
| (−0.459, −0.028, 0.324) | −0.6963 | −0.6969 | 0.8560 | 0.8568 |

Over all the bands, weighted by how near each level is to its edge, the root mean square miss is 1.8 meV. The series doesn't overshoot the calculated edges.

### Valleys and band edges

A valley is a minimum of a band's distance from the gap. Minima with a barrier of under 15 meV between them count as one valley, which is placed at a point of symmetry if it holds one, and its depth is that of its lowest point. These lie within 0.3 eV of their edge. Copies are those that symmetry makes, less any that are joined in that way, and more copies or bands hold more carriers at the same energy. Each band here holds one electron to a cell, since the two spins are counted apart.

| Carriers | k | Depth (eV) | Copies | Bands |
| --- | --- | --- | --- | --- |
| holes | (0, 0, 0) | 0.000 | 1 | 3 |
| holes | (0.155, 0.467, −0.125) | 0.009 | 2 | 1 |
| holes | (−0.155, −0.467, −0.292) | 0.011 | 2 | 1 |
| holes | (0.333, 0.45, 0.042) | 0.287 | 2 | 1 |
| electrons | (0.5, 0, 0) | 0.000 | 1 | 1 |
| electrons | (0.5, 0, 0.5) | 0.050 | 1 | 1 |

The highest valence band is 0.51 eV wide among the calculated points, and the lowest conduction band 0.38 eV.

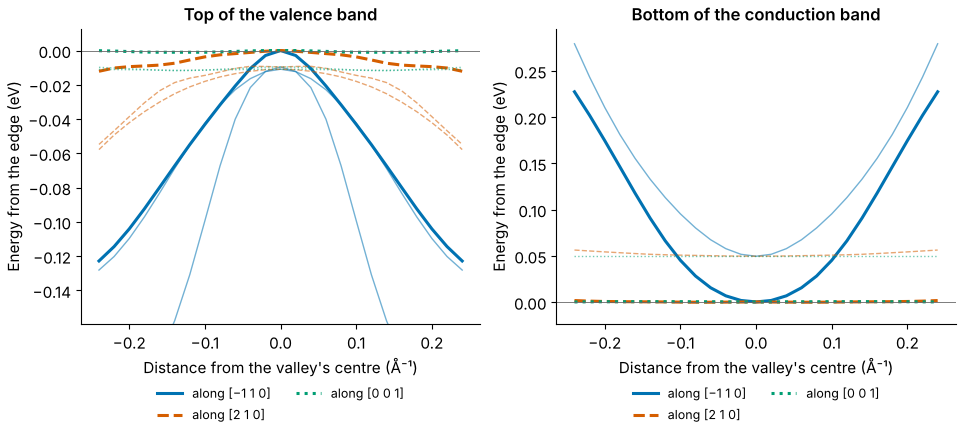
The interpolated bands of CuBPbBr7 (S41) near each edge, in r²SCAN+U, along the three principal axes of that side's conductivity. Thick lines are the band at the edge, and thin ones any of the next three that come into view. The two panels have their own scales.

The band at the holes' edge, in eV from that edge, through k = (0, 0, 0):

| Distance (Å⁻¹) | Along [−1 1 0] | Along [2 1 0] | Along [0 0 1] |
| --- | --- | --- | --- |
| −0.24 | −0.1228 | −0.0121 | −0.0001 |
| −0.22 | −0.1144 | −0.0102 | −0.0003 |
| −0.20 | −0.1041 | −0.0094 | −0.0006 |
| −0.18 | −0.0924 | −0.0090 | −0.0009 |
| −0.16 | −0.0799 | −0.0085 | −0.0010 |
| −0.14 | −0.0673 | −0.0074 | −0.0010 |
| −0.12 | −0.0549 | −0.0055 | −0.0010 |
| −0.10 | −0.0431 | −0.0037 | −0.0010 |
| −0.08 | −0.0317 | −0.0025 | −0.0008 |
| −0.06 | −0.0207 | −0.0018 | −0.0005 |
| −0.04 | −0.0105 | −0.0011 | −0.0002 |
| −0.02 | −0.0029 | −0.0004 | 0.0000 |
| 0.00 | 0.0000 | 0.0000 | 0.0000 |
| 0.02 | −0.0029 | −0.0004 | 0.0000 |
| 0.04 | −0.0105 | −0.0011 | −0.0002 |
| 0.06 | −0.0207 | −0.0018 | −0.0005 |
| 0.08 | −0.0317 | −0.0025 | −0.0008 |
| 0.10 | −0.0431 | −0.0037 | −0.0010 |
| 0.12 | −0.0549 | −0.0055 | −0.0010 |
| 0.14 | −0.0673 | −0.0074 | −0.0010 |
| 0.16 | −0.0799 | −0.0085 | −0.0010 |
| 0.18 | −0.0924 | −0.0090 | −0.0009 |
| 0.20 | −0.1041 | −0.0094 | −0.0006 |
| 0.22 | −0.1144 | −0.0102 | −0.0003 |
| 0.24 | −0.1228 | −0.0121 | −0.0001 |

Its rise is its mean move away from the gap at ±0.04 Å⁻¹, and a parabola has m/mₑ = 3.81 eV Å² × k² over that rise. These masses are the fitted series' at this one point, and the next section's average over all the warm carriers. A rise that is smaller than the fit's miss of 1.8 meV gives only a rough one.

| Along | Rise (meV) | Mass (mₑ) |
| --- | --- | --- |
| [−1 1 0] | 10.50 | 0.58 |
| [2 1 0] | 1.10 | 5.5 |
| [0 0 1] | 0.20 | flat |

The band at the electrons' edge, in eV from that edge, through k = (0.5, 0, 0):

| Distance (Å⁻¹) | Along [−1 1 0] | Along [2 1 0] | Along [0 0 1] |
| --- | --- | --- | --- |
| −0.24 | 0.2275 | 0.0018 | 0.0003 |
| −0.22 | 0.2020 | 0.0012 | 0.0004 |
| −0.20 | 0.1747 | 0.0008 | 0.0005 |
| −0.18 | 0.1464 | 0.0006 | 0.0005 |
| −0.16 | 0.1180 | 0.0005 | 0.0006 |
| −0.14 | 0.0909 | 0.0004 | 0.0006 |
| −0.12 | 0.0663 | 0.0003 | 0.0006 |
| −0.10 | 0.0453 | 0.0001 | 0.0006 |
| −0.08 | 0.0283 | 0.0000 | 0.0005 |
| −0.06 | 0.0156 | 0.0000 | 0.0005 |
| −0.04 | 0.0069 | 0.0001 | 0.0004 |
| −0.02 | 0.0019 | 0.0002 | 0.0003 |
| 0.00 | 0.0003 | 0.0003 | 0.0003 |
| 0.02 | 0.0019 | 0.0002 | 0.0003 |
| 0.04 | 0.0069 | 0.0001 | 0.0004 |
| 0.06 | 0.0156 | 0.0000 | 0.0005 |
| 0.08 | 0.0283 | 0.0000 | 0.0005 |
| 0.10 | 0.0453 | 0.0001 | 0.0006 |
| 0.12 | 0.0663 | 0.0003 | 0.0006 |
| 0.14 | 0.0909 | 0.0004 | 0.0006 |
| 0.16 | 0.1180 | 0.0005 | 0.0006 |
| 0.18 | 0.1464 | 0.0006 | 0.0005 |
| 0.20 | 0.1747 | 0.0008 | 0.0005 |
| 0.22 | 0.2020 | 0.0012 | 0.0004 |
| 0.24 | 0.2275 | 0.0018 | 0.0003 |

Its rises and masses are found in the same way.

| Along | Rise (meV) | Mass (mₑ) |
| --- | --- | --- |
| [−1 1 0] | 6.60 | 0.92 |
| [2 1 0] | −0.20 | flat |
| [0 0 1] | 0.10 | flat |

### Effective masses

The mass that counts for conduction averages over every valley and band that the carriers occupy. With one time τ between collisions, σ = ne²τ/m, so the calculated σ/τ and n give the tensor 1/m without any knowledge of τ.

For holes at 300 K, BoltzTraP2 returned these densities and conductivities, with σ/τ in 10¹⁶ S/(m s):

| Fermi level into the band (eV) | Holes per cm³ | xx | xy | xz | yy | yz | zz |
| --- | --- | --- | --- | --- | --- | --- | --- |
| −0.260 | 1.02×10¹⁶ | 0.0143 | −0.0102 | 0.0000 | 0.0248 | 0.0000 | 0.0001 |
| −0.240 | 2.21×10¹⁶ | 0.0310 | −0.0220 | 0.0000 | 0.0538 | 0.0000 | 0.0001 |
| −0.220 | 4.78×10¹⁶ | 0.0672 | −0.0477 | 0.0000 | 0.1165 | 0.0000 | 0.0003 |
| −0.200 | 1.04×10¹⁷ | 0.1457 | −0.1035 | −0.0001 | 0.2526 | −0.0001 | 0.0005 |
| −0.180 | 2.25×10¹⁷ | 0.3158 | −0.2242 | −0.0002 | 0.5474 | −0.0001 | 0.0012 |
| −0.160 | 4.87×10¹⁷ | 0.6843 | −0.4858 | −0.0004 | 1.1860 | −0.0003 | 0.0025 |
| −0.140 | 1.05×10¹⁸ | 1.4819 | −1.0519 | −0.0009 | 2.5681 | −0.0007 | 0.0055 |
| −0.120 | 2.28×10¹⁸ | 3.2059 | −2.2752 | −0.0019 | 5.5544 | −0.0015 | 0.0119 |
| −0.100 | 4.93×10¹⁸ | 6.9199 | −4.9083 | −0.0042 | 11.9824 | −0.0032 | 0.0257 |
| −0.080 | 1.06×10¹⁹ | 14.8643 | −10.5311 | −0.0089 | 25.7086 | −0.0068 | 0.0550 |
| −0.060 | 2.26×10¹⁹ | 31.6077 | −22.3394 | −0.0189 | 54.5316 | −0.0144 | 0.1163 |
| −0.040 | 4.72×10¹⁹ | 65.8544 | −46.3179 | −0.0390 | 113.0360 | −0.0300 | 0.2393 |
| −0.020 | 9.53×10¹⁹ | 132.0560 | −92.0315 | −0.0769 | 224.4040 | −0.0600 | 0.4694 |

Between those rows, the 1.0×10¹⁷ holes per cm³ of a net doping of 10¹⁷ have this σ/τ, in the same unit:

```
    0.1406    -0.0998    -0.0001
   -0.0998     0.2437    -0.0001
   -0.0001    -0.0001     0.0005
```

Dividing by ne²/mₑ = 0.2818, also in that unit, gives 1/m in 1/mₑ:

```
    0.499    -0.354     0.000
   -0.354     0.865     0.000
    0.000     0.000     0.002
```

Its principal masses are 0.93 along [−1 1 0], 3.5 along [2 1 0] and over 30 along [0 0 1]. The conductivity mass of grains side by side is their harmonic mean, 2.20 mₑ. The Fermi level lies 0.201 eV from the edge, inside the gap, where one parabolic band of free electrons would hold 1.06×10¹⁶ per cm³. The density-of-states mass is therefore (1.00×10¹⁷/1.06×10¹⁶)^(2/3) = 4.47 mₑ.

With four different tenths of the k-points left out of the fit, though never the two at the edges, the conductivity mass is 2.207, 2.200, 2.196 and 2.222. Its largest change, 0.025 mₑ, is taken as the error from the sampling.

For electrons at 300 K, BoltzTraP2 returned these densities and conductivities, with σ/τ in 10¹⁶ S/(m s):

| Fermi level into the band (eV) | Electrons per cm³ | xx | xy | xz | yy | yz | zz |
| --- | --- | --- | --- | --- | --- | --- | --- |
| −0.255 | 1.25×10¹⁶ | 0.0113 | −0.0184 | 0.0000 | 0.0306 | 0.0000 | 0.0000 |
| −0.235 | 2.70×10¹⁶ | 0.0244 | −0.0399 | 0.0000 | 0.0663 | 0.0000 | 0.0000 |
| −0.215 | 5.85×10¹⁶ | 0.0529 | −0.0865 | 0.0000 | 0.1437 | 0.0000 | 0.0000 |
| −0.195 | 1.27×10¹⁷ | 0.1146 | −0.1874 | 0.0000 | 0.3115 | −0.0001 | 0.0000 |
| −0.175 | 2.75×10¹⁷ | 0.2483 | −0.4061 | 0.0001 | 0.6750 | −0.0002 | 0.0000 |
| −0.155 | 5.95×10¹⁷ | 0.5378 | −0.8795 | 0.0002 | 1.4622 | −0.0004 | 0.0000 |
| −0.135 | 1.29×10¹⁸ | 1.1640 | −1.9035 | 0.0004 | 3.1644 | −0.0008 | 0.0001 |
| −0.115 | 2.78×10¹⁸ | 2.5144 | −4.1121 | 0.0010 | 6.8360 | −0.0017 | 0.0001 |
| −0.095 | 5.99×10¹⁸ | 5.4101 | −8.8485 | 0.0021 | 14.7100 | −0.0036 | 0.0003 |
| −0.075 | 1.28×10¹⁹ | 11.5444 | −18.8839 | 0.0044 | 31.3929 | −0.0076 | 0.0007 |
| −0.055 | 2.68×10¹⁹ | 24.2162 | −39.6226 | 0.0092 | 65.8695 | −0.0159 | 0.0013 |
| −0.035 | 5.43×10¹⁹ | 49.1422 | −80.4467 | 0.0188 | 133.7370 | −0.0323 | 0.0026 |

Between those rows, the 1.0×10¹⁷ electrons per cm³ of a net doping of 10¹⁷ have this σ/τ, in the same unit:

```
    0.0904    -0.1478     0.0000
   -0.1478     0.2457    -0.0001
    0.0000    -0.0001     0.0000
```

Dividing by ne²/mₑ = 0.2818, also in that unit, gives 1/m in 1/mₑ:

```
    0.321    -0.524     0.000
   -0.524     0.872     0.000
    0.000     0.000     0.000
```

Its principal masses are 0.84 along [−1 1 0], over 30 along [2 1 0] and over 30 along [0 0 1]. The conductivity mass of grains side by side is their harmonic mean, 2.52 mₑ. The Fermi level lies 0.201 eV from the edge, inside the gap, where one parabolic band of free electrons would hold 1.06×10¹⁶ per cm³. The density-of-states mass is therefore (1.00×10¹⁷/1.06×10¹⁶)^(2/3) = 4.47 mₑ.

With four different tenths of the k-points left out of the fit, though never the two at the edges, the conductivity mass is 2.514, 2.516, 2.511 and 2.503. Its largest change, 0.013 mₑ, is taken as the error from the sampling. BoltzTraP2's four fits and sums, for both carriers, took 7 s on 4 CPUs (AMD EPYC).

Hotter carriers reach further from the edge, where a band is no longer a parabola and other valleys begin:

| Carriers | T (K) | Lightest | Middle | Heaviest | Conductivity mass | Density-of-states mass |
| --- | --- | --- | --- | --- | --- | --- |
| holes | 300 | 0.926 | 3.53 | over 30 | 2.20 | 4.47 |
| holes | 600 | 1.36 | 4.16 | over 30 | 3.08 | 4.33 |
| holes | 900 | 1.79 | 4.87 | over 30 | 3.92 | 4.15 |
| electrons | 300 | 0.841 | over 30 | over 30 | 2.52 | 4.47 |
| electrons | 600 | 0.885 | over 30 | over 30 | 2.65 | 3.37 |
| electrons | 900 | 0.972 | over 30 | over 30 | 2.91 | 2.85 |

### The undoped crystal

A band holds carriers as N = 2(m kT/2πħ²)^(3/2) levels at its edge would, with m the density-of-states mass above. Heat then excites nᵢ = √(N_c N_v) exp(−E_g/2kT) of each kind. The gap is 1.055 eV, as these bands have it, and is kept at its value for atoms at rest.

| T (K) | N_c (per cm³) | N_v (per cm³) | E_g/2kT | nᵢ (per cm³) | Fermi level above the valence top (eV) |
| --- | --- | --- | --- | --- | --- |
| 300 | 2.37×10²⁰ | 2.37×10²⁰ | 20.40 | 3.28×10¹¹ | 0.527 |
| 600 | 4.40×10²⁰ | 6.39×10²⁰ | 10.20 | 1.97×10¹⁶ | 0.537 |
| 900 | 6.27×10²⁰ | 1.10×10²¹ | 6.80 | 9.26×10¹⁷ | 0.549 |

### Limits

A mass's error bar is its largest change when a tenth of the k-points is left out of the fit. That covers the sampling alone, and not the functional or the model. Along [2 1 0] and [0 0 1] the holes' mass is over 3, so their motion that way would be by hopping, and band transport's values along it aren't to be believed. Along [2 1 0] and [0 0 1] the electrons' mass is over 3, so their motion that way would be by hopping, and band transport's values along it aren't to be believed. Two of the holes' bands meet within 0.1 eV of the edge. The series rounds such a crossing, which can move the mass by more than its error bar. Spin–orbit coupling is left out of S41, though heavy elements make up much of a band edge in the run that relaxed the cell, so that side's mass is uncertain. Any open shell's filling is the one in which the run settled, and wasn't compared with others. No Boltzmann mobility is given. Moments that heat has disordered would scatter the carriers and change their bands, which this calculation leaves out. Whether the crystal can be doped is a question for its defects.

## Thermoelectric transport in CuBPbBr7 (S41)

The bands are VASP's, in r²SCAN, with a Hubbard U where the polymorph has one.

The values are those of state S41, which stands for the polymorph. The bands, and any rates of scattering, are those of the calculation of the carriers.

### From the bands alone

The Seebeck coefficient S is the mean entropy that a carrier takes with it, over its charge. It depends on how the time between collisions changes with energy, and not on its size, so with few carriers, all of one kind, the bands nearly settle it. Rigid bands are filled to each doping. Two simple models show how much it hangs on the scattering: one time for all carriers, and a rate in proportion to the density of states, as sound waves give. σ/τ is the conductivity for each second of that one time. A mean S is tr(σS)/tr σ, in which each direction counts by its conductivity, so off-diagonal terms can put it outside the three entries shown. The second model's rate can turn the sign of S, which is that model's doing and no prediction. Where heat excites about as many carriers as the doping gives, electrons and holes cancel in S, which then hangs on the gap and on the ratio of their times.

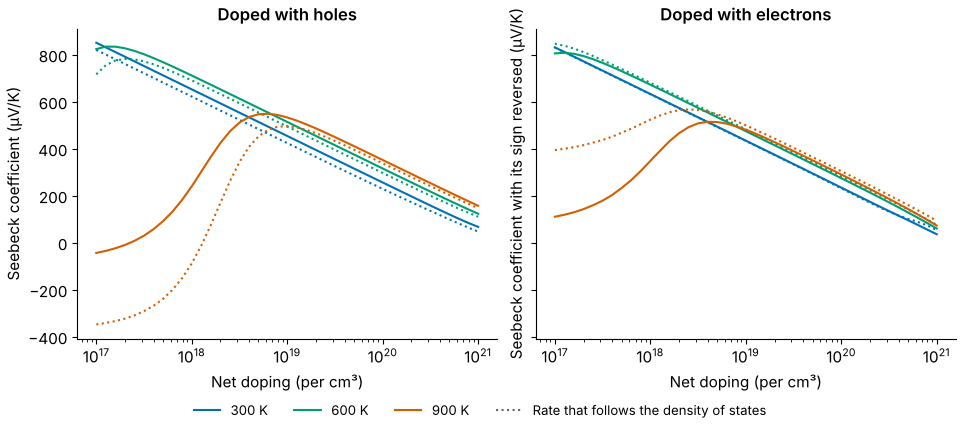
The Seebeck coefficient of CuBPbBr7 (S41) from its bands alone, for grains side by side. Solid lines give every carrier the same time between collisions, and dotted ones a rate of scattering in proportion to the density of states.

With holes, BoltzTraP2's sums give the following, with S in μV/K:

| T (K) | Net doping per cm³ | Fermi level into the band (eV) | S xx | S yy | S zz | Mean S | Mean S in the second model | σ/τ (S/(m s)) |
| --- | --- | --- | --- | --- | --- | --- | --- | --- |
| 300 | 10¹⁷ | −0.201 | +870 | +845 | +843 | +851 | +820 | 1.28×10¹⁵ |
| 300 | 3×10¹⁷ | −0.173 | +776 | +750 | +749 | +756 | +726 | 3.85×10¹⁵ |
| 300 | 10¹⁸ | −0.141 | +672 | +646 | +645 | +653 | +622 | 1.28×10¹⁶ |
| 300 | 3×10¹⁸ | −0.113 | +577 | +551 | +550 | +558 | +527 | 3.84×10¹⁶ |
| 300 | 10¹⁹ | −0.081 | +474 | +448 | +447 | +454 | +424 | 1.28×10¹⁷ |
| 300 | 3×10¹⁹ | −0.052 | +379 | +353 | +354 | +360 | +330 | 3.82×10¹⁷ |
| 300 | 10²⁰ | −0.019 | +276 | +250 | +255 | +256 | +229 | 1.25×10¹⁸ |
| 300 | 3×10²⁰ | +0.018 | +183 | +156 | +172 | +163 | +140 | 3.52×10¹⁸ |
| 300 | 10²¹ | +0.076 | +90 | +63 | +109 | +67 | +47 | 9.11×10¹⁸ |
| 600 | 10¹⁷ | −0.451 | +901 | +818 | +975 | +824 | +716 | 9.91×10¹⁴ |
| 600 | 3×10¹⁷ | −0.396 | +832 | +800 | +884 | +805 | +774 | 2.77×10¹⁵ |
| 600 | 10¹⁸ | −0.334 | +731 | +707 | +780 | +711 | +691 | 9.17×10¹⁵ |
| 600 | 3×10¹⁸ | −0.277 | +637 | +613 | +686 | +618 | +598 | 2.75×10¹⁶ |
| 600 | 10¹⁹ | −0.215 | +533 | +509 | +582 | +514 | +494 | 9.14×10¹⁶ |
| 600 | 3×10¹⁹ | −0.157 | +439 | +415 | +488 | +419 | +400 | 2.73×10¹⁷ |
| 600 | 10²⁰ | −0.093 | +335 | +311 | +387 | +316 | +297 | 8.95×10¹⁷ |
| 600 | 3×10²⁰ | −0.030 | +241 | +217 | +300 | +222 | +204 | 2.56×10¹⁸ |
| 600 | 10²¹ | +0.054 | +139 | +119 | +218 | +123 | +110 | 7.24×10¹⁸ |
| 900 | 10¹⁷ | −0.545 | +554 | +36 | +848 | −44 | −348 | 1.55×10¹⁶ |
| 900 | 3×10¹⁷ | −0.537 | +563 | +86 | +840 | +25 | −296 | 1.55×10¹⁶ |
| 900 | 10¹⁸ | −0.509 | +593 | +255 | +813 | +240 | −88 | 1.65×10¹⁶ |
| 900 | 3×10¹⁸ | −0.451 | +617 | +495 | +752 | +504 | +326 | 2.60×10¹⁶ |
| 900 | 10¹⁹ | −0.364 | +556 | +528 | +655 | +533 | +496 | 7.31×10¹⁶ |
| 900 | 3×10¹⁹ | −0.279 | +467 | +450 | +562 | +454 | +437 | 2.15×10¹⁷ |
| 900 | 10²⁰ | −0.183 | +364 | +348 | +459 | +352 | +338 | 7.06×10¹⁷ |
| 900 | 3×10²⁰ | −0.093 | +269 | +254 | +367 | +258 | +245 | 2.05×10¹⁸ |
| 900 | 10²¹ | +0.020 | +164 | +154 | +269 | +157 | +147 | 6.07×10¹⁸ |

With four different tenths of the k-points left out of the fit, the mean S at 300 K and 10¹⁹ holes per cm³ is +453.9, +454.0, +454.4 and +454.1.

With electrons, BoltzTraP2's sums give the following, with S in μV/K:

| T (K) | Net doping per cm³ | Fermi level into the band (eV) | S xx | S yy | S zz | Mean S | Mean S in the second model | σ/τ (S/(m s)) |
| --- | --- | --- | --- | --- | --- | --- | --- | --- |
| 300 | 10¹⁷ | −0.201 | −792 | −830 | −786 | −831 | −830 | 1.12×10¹⁵ |
| 300 | 3×10¹⁷ | −0.172 | −697 | −736 | −691 | −737 | −736 | 3.36×10¹⁵ |
| 300 | 10¹⁸ | −0.141 | −594 | −632 | −587 | −633 | −632 | 1.12×10¹⁶ |
| 300 | 3×10¹⁸ | −0.113 | −499 | −537 | −493 | −538 | −537 | 3.36×10¹⁶ |
| 300 | 10¹⁹ | −0.081 | −396 | −433 | −389 | −434 | −433 | 1.12×10¹⁷ |
| 300 | 3×10¹⁹ | −0.052 | −302 | −338 | −295 | −339 | −338 | 3.37×10¹⁷ |
| 300 | 10²⁰ | −0.016 | −204 | −233 | −194 | −235 | −232 | 1.12×10¹⁸ |
| 300 | 3×10²⁰ | +0.027 | −130 | −131 | −108 | −139 | −136 | 3.38×10¹⁸ |
| 300 | 10²¹ | +0.122 | −46 | −15 | −56 | −36 | −54 | 1.01×10¹⁹ |
| 600 | 10¹⁷ | −0.432 | +362 | −475 | +874 | −805 | −847 | 1.14×10¹⁵ |
| 600 | 3×10¹⁷ | −0.377 | −339 | −639 | −30 | −769 | −781 | 3.22×10¹⁵ |
| 600 | 10¹⁸ | −0.315 | −615 | −647 | −562 | −672 | −681 | 1.06×10¹⁶ |
| 600 | 3×10¹⁸ | −0.258 | −565 | −565 | −552 | −578 | −586 | 3.19×10¹⁶ |
| 600 | 10¹⁹ | −0.195 | −467 | −463 | −459 | −475 | −482 | 1.06×10¹⁷ |
| 600 | 3×10¹⁹ | −0.137 | −373 | −368 | −366 | −380 | −388 | 3.19×10¹⁷ |
| 600 | 10²⁰ | −0.070 | −270 | −262 | −264 | −275 | −283 | 1.06×10¹⁸ |
| 600 | 3×10²⁰ | +0.001 | −178 | −162 | −174 | −176 | −187 | 3.11×10¹⁸ |
| 600 | 10²¹ | +0.124 | −68 | −54 | −87 | −60 | −75 | 9.05×10¹⁸ |
| 900 | 10¹⁷ | −0.501 | +545 | −10 | +855 | −110 | −394 | 1.58×10¹⁶ |
| 900 | 3×10¹⁷ | −0.493 | +537 | −53 | +862 | −174 | −435 | 1.62×10¹⁶ |
| 900 | 10¹⁸ | −0.465 | +512 | −163 | +879 | −348 | −524 | 1.90×10¹⁶ |
| 900 | 3×10¹⁸ | −0.408 | +428 | −263 | +860 | −505 | −566 | 3.35×10¹⁶ |
| 900 | 10¹⁹ | −0.320 | −9 | −348 | +413 | −481 | −499 | 9.81×10¹⁶ |
| 900 | 3×10¹⁹ | −0.234 | −311 | −363 | −191 | −394 | −408 | 2.90×10¹⁷ |
| 900 | 10²⁰ | −0.136 | −283 | −279 | −275 | −290 | −304 | 9.56×10¹⁷ |
| 900 | 3×10²⁰ | −0.036 | −194 | −183 | −199 | −191 | −207 | 2.79×10¹⁸ |
| 900 | 10²¹ | +0.118 | −77 | −71 | −93 | −73 | −93 | 7.94×10¹⁸ |

With four different tenths of the k-points left out of the fit, the mean S at 300 K and 10¹⁹ electrons per cm³ is −434.1, −434.2, −434.1 and −433.6.

### Limits

The error bar on a Seebeck coefficient from the bands alone is its largest change when a tenth of the k-points is left out of the fit. That covers the sampling alone, and not the functional or the model. Along [2 1 0] and [0 0 1] the holes' mass is over 3, so their motion that way would be by hopping, and band transport's values along it aren't to be believed. Along [2 1 0] and [0 0 1] the electrons' mass is over 3, so their motion that way would be by hopping, and band transport's values along it aren't to be believed. Two of the holes' bands meet within 0.1 eV of the edge. The series rounds such a crossing, which can move the mass by more than its error bar. Spin–orbit coupling is left out of S41, though heavy elements make up much of a band edge in the run that relaxed the cell, so that side's mass is uncertain. U − J is 3.1 eV on Cu d, as fixed by matching HSE06's moment in this compound. The moments were started parallel, as in the lowest of the calculated orders that fit this cell, and the cell ended with 2.0 μB. That state is kept at every temperature. That parts the two spins' edges by 11 meV for holes and over 1.2 eV for electrons. Once heat disorders the moments both spins would count alike, which can double a band's effective density of states and add up to (k/e) ln 2 to the size of its Seebeck coefficient. Any open shell's filling is the one in which the run settled, and wasn't compared with others. No power factor is given. Moments that heat has disordered would scatter the carriers and change their bands, which this calculation leaves out. The bands are taken as rigid, and as they are at 0 K. Whether the crystal can be doped so far, or survives these temperatures, isn't decided here.
